# Simulated properties of Mn2Zn3Cu2Ni2Cl18, polymorph S1409

The nominal charges in Mn2Zn3Cu2Ni2Cl18 are Mn +2, Zn +2, Cu +2, Ni +2 and Cl -1. A structure search gave the polymorphs and their orderings their names. “The learned potential” is the interatomic potential of that search. Our DFT code, like VASP, is a plane-wave DFT code. r²SCAN+EpsX is a hybrid whose share of exact exchange is set by the crystal's calculated ε∞. These logs supplement a report on the compound, whose other calculations supply the inputs that aren't derived here.

S1409, an ordered state, as relaxed in r²SCAN+rVV10 with no U, in fractional coordinates:
P1; a 10.473, b 10.710, c 12.347, α 72.2, β 89.9, γ 60.9
Mn 0.496 0.672 0.492
Mn 0.832 0.667 0.995
Mn 0.168 0.335 0.500
Mn 0.831 0.331 0.993
Zn 0.835 0.331 0.499
Zn 0.165 0.001 0.500
Zn 0.173 0.333 0.008
Zn 0.164 0.676 0.491
Zn 0.509 0.991 0.510
Zn 0.172 0.998 0.006
Cu 0.499 0.333 0.999
Cu 0.503 0.330 0.501
Cu 0.502 0.000 0.999
Cu 0.498 0.666 0.000
Ni 0.170 0.669 0.005
Ni 0.834 0.997 0.995
Ni 0.834 0.995 0.502
Ni 0.834 0.666 0.498
Cl 0.635 0.382 0.612
Cl 0.347 0.631 0.370
Cl 0.256 0.502 0.891
Cl 0.084 0.170 0.120
Cl 0.299 0.729 0.616
Cl 0.018 0.954 0.381
Cl 0.929 0.830 0.884
Cl 0.736 0.503 0.115
Cl 0.969 0.056 0.615
Cl 0.692 0.268 0.389
Cl 0.593 0.137 0.880
Cl 0.417 0.859 0.119
Cl 0.316 0.393 0.614
Cl 0.021 0.617 0.381
Cl 0.931 0.491 0.879
Cl 0.742 0.161 0.110
Cl 0.972 0.723 0.611
Cl 0.702 0.935 0.387
Cl 0.580 0.808 0.878
Cl 0.410 0.527 0.119
Cl 0.654 0.033 0.624
Cl 0.376 0.277 0.387
Cl 0.263 0.163 0.887
Cl 0.076 0.840 0.114
Cl 0.964 0.396 0.617
Cl 0.704 0.607 0.380
Cl 0.580 0.475 0.876
Cl 0.417 0.192 0.120
Cl 0.648 0.713 0.618
Cl 0.360 0.958 0.382
Cl 0.259 0.826 0.890
Cl 0.085 0.508 0.120
Cl 0.306 0.054 0.620
Cl 0.025 0.277 0.379
Cl 0.926 0.151 0.881
Cl 0.741 0.844 0.112
Mn has 6 Cl at 2.44–2.60 Å; Zn has 6 Cl at 2.36–2.58 Å; Cu has 6 Cl at 2.27–2.73 Å; Ni has 6 Cl at 2.36–2.44 Å.
By those neighbours, the Mn polyhedra share edges with one another and form isolated groups; the Zn polyhedra share edges with one another and form isolated groups; the Cu polyhedra share edges with one another and form isolated groups and chains; the Ni polyhedra share edges with one another and form isolated groups. All the bonds between cations and anions together form sheets.

A calculation below may use another cell or other axes, or relax the structure again.

## Magnetism of Mn2Zn3Cu2Ni2Cl18, polymorph S1409

These runs look for the magnetic ground state. They fix a Hubbard U, try several fillings of the open shells, and go on to compare spin orders where there are any to compare.

Starting structure, polymorph S1409 (state S2285), as r²SCAN+rVV10 relaxed it
atoms  volume (Å³ an atom)
54     20.894

Our DFT code, linear response in r²SCAN+U, polymorph S1409, in a first state, with U in = Cu 4.0 eV, Mn 4.0 eV, Ni 4.0 eV, cell repeated 1×1×1
Crystal: 54 atoms, lattice volume = 1128.278 Å³
Mn (atom 36 and its equivalents): n₀ = 5.2152, χ₀ = -0.0481 eV⁻¹, χ = -0.0426 eV⁻¹, U = 2.720 eV
Mn (atom 37 and its equivalents): n₀ = 5.2138, χ₀ = -0.0479 eV⁻¹, χ = -0.0424 eV⁻¹, U = 2.707 eV
Mn (atom 38 and its equivalents): n₀ = 5.2140, χ₀ = -0.0479 eV⁻¹, χ = -0.0424 eV⁻¹, U = 2.709 eV
Mn (atom 39 and its equivalents): n₀ = 5.2147, χ₀ = -0.0480 eV⁻¹, χ = -0.0425 eV⁻¹, U = 2.715 eV
Ni (atom 40 and its equivalents): n₀ = 8.2844, χ₀ = -0.0913 eV⁻¹, χ = -0.0659 eV⁻¹, U = 4.222 eV
Ni (atom 41 and its equivalents): n₀ = 8.2828, χ₀ = -0.0908 eV⁻¹, χ = -0.0658 eV⁻¹, U = 4.191 eV
Ni (atom 42 and its equivalents): n₀ = 8.2824, χ₀ = -0.0905 eV⁻¹, χ = -0.0656 eV⁻¹, U = 4.186 eV
Ni (atom 43 and its equivalents): n₀ = 8.2836, χ₀ = -0.0910 eV⁻¹, χ = -0.0658 eV⁻¹, U = 4.216 eV
Cu (atom 44 and its equivalents): n₀ = 9.4036, χ₀ = -0.1206 eV⁻¹, χ = -0.0876 eV⁻¹, U = 3.128 eV
Cu (atom 45 and its equivalents): n₀ = 9.4050, χ₀ = -0.1203 eV⁻¹, χ = -0.0873 eV⁻¹, U = 3.141 eV
Cu (atom 46 and its equivalents): n₀ = 9.4044, χ₀ = -0.1201 eV⁻¹, χ = -0.0871 eV⁻¹, U = 3.153 eV
Cu (atom 47 and its equivalents): n₀ = 9.4071, χ₀ = -0.1206 eV⁻¹, χ = -0.0873 eV⁻¹, U = 3.166 eV

Our DFT code, linear response in r²SCAN+U, polymorph S1409, in the lowest state of the search below, with U in = Cu 3.15 eV, Mn 2.71 eV, Ni 4.2 eV, cell repeated 1×1×1
Crystal: 54 atoms, lattice volume = 1128.278 Å³
Mn (atom 36 and its equivalents): n₀ = 5.2402, χ₀ = -0.0563 eV⁻¹, χ = -0.0485 eV⁻¹, U = 2.877 eV
Mn (atom 37 and its equivalents): n₀ = 5.2387, χ₀ = -0.0560 eV⁻¹, χ = -0.0483 eV⁻¹, U = 2.865 eV
Mn (atom 38 and its equivalents): n₀ = 5.2389, χ₀ = -0.0561 eV⁻¹, χ = -0.0483 eV⁻¹, U = 2.867 eV
Mn (atom 39 and its equivalents): n₀ = 5.2396, χ₀ = -0.0562 eV⁻¹, χ = -0.0484 eV⁻¹, U = 2.871 eV
Ni (atom 40 and its equivalents): n₀ = 8.2790, χ₀ = -0.0890 eV⁻¹, χ = -0.0647 eV⁻¹, U = 4.212 eV
Ni (atom 41 and its equivalents): n₀ = 8.2773, χ₀ = -0.0885 eV⁻¹, χ = -0.0646 eV⁻¹, U = 4.181 eV
Ni (atom 42 and its equivalents): n₀ = 8.2770, χ₀ = -0.0883 eV⁻¹, χ = -0.0645 eV⁻¹, U = 4.177 eV
Ni (atom 43 and its equivalents): n₀ = 8.2782, χ₀ = -0.0887 eV⁻¹, χ = -0.0646 eV⁻¹, U = 4.207 eV
Cu (atom 44 and its equivalents): n₀ = 9.4084, χ₀ = -0.1215 eV⁻¹, χ = -0.0882 eV⁻¹, U = 3.113 eV
Cu (atom 45 and its equivalents): n₀ = 9.4095, χ₀ = -0.1213 eV⁻¹, χ = -0.0879 eV⁻¹, U = 3.125 eV
Cu (atom 46 and its equivalents): n₀ = 9.4090, χ₀ = -0.1211 eV⁻¹, χ = -0.0878 eV⁻¹, U = 3.138 eV
Cu (atom 47 and its equivalents): n₀ = 9.4114, χ₀ = -0.1216 eV⁻¹, χ = -0.0879 eV⁻¹, U = 3.150 eV

U by element, polymorph S1409. The U used comes from the state before the last search, as the mean over that element's sites, and the last column is how far it moves when recalculated in that search's lowest state
element  U used (eV)  from             change (eV)
Cu       3.15         linear response  -0.02
Mn       2.71         linear response  0.16
Ni       4.2          linear response  -0.01

Occupation-matrix control in r²SCAN+U, polymorph S1409, Mn with 5 electrons: 5 of 5 starts converged (the shell has 1 high-spin filling), and the lowest 5 are listed
start                        above lowest (eV an ion)  gap (eV)  moments (μB)
↑ z2 xz yz x2-y2 xy, ↓ none  0.0000                    1.02      Cl |m| 0.02 to 0.12 Mn |m| 4.45 to 4.48 Ni |m| 1.72 to 1.72 Cu |m| 0.60 to 0.61
↑ z2 xz yz xy, ↓ xz          0.5820                    0.36      Cl |m| 0.01 to 0.12 Mn |m| 2.79 to 4.48 Ni |m| 1.72 to 1.72 Cu |m| 0.60 to 0.61
↑ z2 xz yz xy, ↓ yz          0.9834                    0.80      Cl |m| 0.02 to 0.12 Mn |m| 2.73 to 4.46 Ni |m| 1.72 to 1.72 Cu |m| 0.60 to 0.61
↑ xz yz xy, ↓ xz xy          2.3080                    1.16      Cl |m| 0.00 to 0.12 Mn |m| 0.92 to 0.93 Ni |m| 1.72 to 1.72 Cu |m| 0.60 to 0.61
↑ xz yz xy, ↓ xz yz          3.3634                    0.74      Cl |m| 0.00 to 0.12 Mn |m| 0.94 to 0.96 Ni |m| 1.72 to 1.72 Cu |m| 0.59 to 0.61

Occupation-matrix control in r²SCAN+U, polymorph S1409, Ni with 8 electrons: 12 of 12 starts converged (the shell has 10 high-spin fillings), and the lowest 10 are listed
start                               above lowest (eV an ion)  gap (eV)  moments (μB)
↑ z2 xz yz x2-y2 xy, ↓ xz yz xy     0.0000                    1.02      Cl |m| 0.03 to 0.12 Mn |m| 4.45 to 4.48 Ni |m| 1.72 to 1.72 Cu |m| 0.60 to 0.61
↑ z2 xz yz x2-y2 xy, ↓ z2 xz yz     0.0000                    1.02      Cl |m| 0.03 to 0.12 Mn |m| 4.45 to 4.48 Ni |m| 1.72 to 1.72 Cu |m| 0.60 to 0.61
↑ z2 xz yz x2-y2 xy, ↓ yz x2-y2 xy  0.7769                    1.02      Cl |m| 0.03 to 0.12 Mn |m| 4.45 to 4.48 Ni |m| 1.78 to 1.80 Cu |m| 0.60 to 0.61
↑ z2 xz yz x2-y2 xy, ↓ z2 yz xy     0.7770                    1.02      Cl |m| 0.03 to 0.12 Mn |m| 4.45 to 4.48 Ni |m| 1.78 to 1.80 Cu |m| 0.60 to 0.61
↑ z2 xz yz x2-y2 xy, ↓ z2 xz xy     0.7885                    1.02      Cl |m| 0.02 to 0.12 Mn |m| 4.45 to 4.48 Ni |m| 1.78 to 1.79 Cu |m| 0.60 to 0.61
↑ z2 xz yz x2-y2 xy, ↓ xz x2-y2 xy  0.7885                    1.02      Cl |m| 0.02 to 0.12 Mn |m| 4.45 to 4.48 Ni |m| 1.78 to 1.79 Cu |m| 0.60 to 0.61
↑ z2 xz yz x2-y2 xy, ↓ xz yz x2-y2  0.8164                    1.00      Cl |m| 0.01 to 0.12 Mn |m| 4.45 to 4.48 Ni |m| 1.79 to 1.80 Cu |m| 0.60 to 0.61
↑ z2 xz yz xy, ↓ z2 xz yz xy        0.8801                    1.03      Cl |m| 0.01 to 0.12 Mn |m| 4.45 to 4.48 Ni |m| 0.00 to 0.01 Cu |m| 0.60 to 0.61
↑ xz yz x2-y2 xy, ↓ xz yz x2-y2 xy  0.8802                    1.02      Cl |m| 0.01 to 0.12 Mn |m| 4.45 to 4.48 Ni |m| 0.00 to 0.01 Cu |m| 0.60 to 0.61
↑ z2 xz yz x2-y2 xy, ↓ z2 xz x2-y2  2.2392                    0.99      Cl |m| 0.01 to 0.10 Mn |m| 4.45 to 4.48 Ni |m| 1.87 to 1.88 Cu |m| 0.60 to 0.61

Occupation-matrix control in r²SCAN+U, polymorph S1409, Cu with 9 electrons: 5 of 5 starts converged, and the lowest 5 end within 1 meV an ion of each other
above lowest (eV an ion)  gap (eV)  moments (μB)
0.0000                    1.02      Cl |m| 0.02 to 0.12 Mn |m| 4.45 to 4.48 Ni |m| 1.72 to 1.72 Cu |m| 0.60 to 0.61

U-ramping in r²SCAN+U, polymorph S1409
share of U  E (eV)         gap (eV)
0           -124547.12926  0.336
0.1         -124546.47507  0.419
0.2         -124545.83387  0.499
0.4         -124544.58937  0.648
0.6         -124543.39419  0.784
0.8         -124542.24724  0.909
1           -124541.14749  1.02

The routes to the ground state at that U, polymorph S1409. Each is named for its start, which the run is free to leave. The fillings tried have the nominal charge's count of electrons, or one within an electron of it. Where none of them beat the state that the search began with, an element's lowest filling is that state's
route                          E (eV)         gap (eV)  moments (μB)
lowest of all                  -124541.14749  1.019     Cl |m| 0.03 to 0.12 Mn +4.45,+4.48,+4.48,+4.46 Ni +1.72,+1.72,+1.72,+1.72 Cu +0.61,+0.61,+0.61,+0.60
each element's lowest filling  -124541.14749  1.02      Cl |m| 0.02 to 0.12 Mn +4.45,+4.48,+4.48,+4.46 Ni +1.72,+1.72,+1.72,+1.72 Cu +0.61,+0.61,+0.61,+0.60
Our code's search              -124541.14749  1.019     Cl |m| 0.03 to 0.12 Mn +4.45,+4.48,+4.48,+4.46 Ni +1.72,+1.72,+1.72,+1.72 Cu +0.61,+0.61,+0.61,+0.60
U-ramping                      -124541.14749  1.02      Cl |m| 0.02 to 0.12 Mn +4.45,+4.48,+4.48,+4.46 Ni +1.72,+1.72,+1.72,+1.72 Cu +0.61,+0.61,+0.61,+0.60

Unlike fillings after relaxation of the cell and atoms in r²SCAN+U+D4, polymorph S1409. The spin orders are calculated on filling 1
state      atoms  volume (Å³ an atom)  space group  E (eV)         gap (eV)  moments (μB)
filling 1  54     21.6                 P1           -124546.55528  1.105     Cl |m| 0.02 to 0.12 Mn +4.48,+4.50,+4.51,+4.48 Ni +1.74,+1.74,+1.74,+1.74 Cu +0.61,+0.61,+0.61,+0.60
filling 2  54     21.516               P1           -124542.991    1.119     Cl |m| 0.01 to 0.12 Mn +4.48,+4.50,+4.50,+4.48 Ni +0.01,+0.01,-0.01,+0.01 Cu +0.61,+0.60,+0.61,+0.61

The same in HSE06+D4, polymorph S1409
state      E (eV)         gap (eV)  moments (μB)
filling 1  -124312.37697  2.232     Cl |m| 0.03 to 0.11 Mn +4.46,+4.49,+4.49,+4.46 Ni +1.70,+1.70,+1.70,+1.70 Cu +0.68,+0.68,+0.68,+0.67
filling 2  -124309.63212  2.246     Cl |m| 0.01 to 0.11 Mn +4.46,+4.49,+4.49,+4.46 Ni +0.00,+0.00,+0.01,+0.00 Cu +0.67,+0.67,+0.68,+0.68

The primitive cell to which the supercells and wavevectors below refer, and its spins, polymorph S1409
a =  10.5407   0.0002  -0.0043  (Å; length 10.541)
b =   5.2677   9.4509   0.0051  (Å; length 10.820)
c =   3.5587   2.1016  11.7088  (Å; length 12.417)
element  fractional position   moment (μB)
Mn       0.6661 0.3361 0.9970  +4.48
Mn       0.3318 0.6699 0.0004  +4.50
Mn       0.3325 0.0036 0.4990  +4.51
Mn       0.3322 0.6682 0.5041  +4.48
Ni       0.9997 0.6616 0.4964  +1.74
Ni       0.9970 0.3330 0.5005  +1.74
Ni       0.3370 0.0003 0.9993  +1.74
Ni       0.0066 0.3267 0.0036  +1.74
Cu       0.6722 0.9968 0.4955  +0.61
Cu       0.9995 0.6613 0.0036  +0.61
Cu       0.6671 0.0052 0.9949  +0.61
Cu       0.6628 0.3360 0.5044  +0.60

Collinear spin orders in r²SCAN+U, polymorph S1409: the lowest 14 of 38, each against parallel spins in its own supercell (rows of the matrix on the primitive cell)
supercell    spins                     above parallel (meV a primitive cell)  gap (eV)
100/020/001  dudduuuuuuuuuduudddddddd  -7.075                                 1.16
100/010/001  uudddduuduud              -6.491                                 1.14
100/010/001  uduudddddddd              -6.121                                 1.14
100/020/001  dddduuuuuuuuuuuudddddddd  -5.019                                 1.15
100/020/001  dduduuuuuuuuuududddddddd  -2.787                                 1.15
100/010/001  uuuudddddddd              -1.379                                 1.12
100/020/001  udduuuuuuuuuduuddddddddd  -1.223                                 1.15
100/020/001  dduuuuuuuuuuuudddddddddd  -0.784                                 1.15
100/010/001  uudddudududu              -0.026                                 1.12
100/010/001  uudduudduddu              1.447                                  1.15
100/010/001  udduudduuudd              4.812                                  1.16
100/010/001  uddudddduudd              5.623                                  1.17
100/010/001  ududdduududd              5.682                                  1.13
100/010/001  ududdduuudud              6.887                                  1.13

Our DFT code, HSE06, polymorph S1409, the lowest order, run in supercell 100/020/001
Crystal: 108 atoms, lattice volume = 2332.776 Å³
Magnetization: 0.0000 μB (532.0000 up, 532.0000 down)
Absolute magnetization: 64.6202 μB (∫|ρ↑−ρ↓|, with the PAW one-centre terms)
E sigma→0 (E₀):  -248599.921567 eV

Our DFT code, HSE06, polymorph S1409, a rival (uudddduuduud in 100/010/001), run in supercell 100/020/001
Crystal: 108 atoms, lattice volume = 2332.776 Å³
Magnetization: 0.0000 μB (532.0000 up, 532.0000 down)
Absolute magnetization: 65.6293 μB (∫|ρ↑−ρ↓|, with the PAW one-centre terms)
E sigma→0 (E₀):  -248599.904446 eV

That rival above the lowest order, polymorph S1409. It is the closest among the orders that fit one supercell with the lowest, kept their moments before the hybrid and differ from it in the fitted pairs' alignments. The hybrid's difference is rounded to a hundredth of a meV
functional  meV a primitive cell
r²SCAN+U    0.584
HSE06       8.560

The lowest order after its own relaxation in r²SCAN+U+D4, polymorph S1409. A supercell has its own k-mesh, so this energy doesn't compare with the primitive cell's
state         atoms  volume (Å³ an atom)  space group  E (eV)         gap (eV)  moments (μB)
lowest order  108    21.599               P1           -249093.12572  1.163     Cl |m| 0.00 to 0.11 Mn -4.47,+4.50,-4.51,-4.48,+4.47,-4.50,+4.51,+4.48 Ni +1.73,+1.74,+1.74,+1.73,-1.73,-1.74,-1.74,-1.73 Cu +0.61,+0.61,+0.60,+0.60,-0.61,-0.61,-0.60,-0.60



Our DFT code, the lowest of the runs with spin–orbit coupling, polymorph S1409. Fully relativistic potentials give this energy a zero of its own.
r²SCAN+U gives a shell that isn't half full too little orbital moment, in an f shell by several times, so its orbital and total moments here are unreliable
Magnetization: |M| = 0.0000 μB,  M = (+0.0000, -0.0000, +0.0000) μB
E sigma→0 (E₀):  -248995.669571 eV
--- Hubbard shell moments (per corrected site; Tr N in electrons; μ in μ_B) ---
  shell 0 (Mn): Tr N=5.2294  μ_S=(-4.6658, +0.0702, -0.8382)  μ_L=(-0.0022, +0.0001, -0.0003)  μ=(-4.6679, +0.0703, -0.8385)
  shell 1 (Mn): Tr N=5.2278  μ_S=(+4.6695, -0.0702, +0.8389)  μ_L=(+0.0023, -0.0000, +0.0004)  μ=(+4.6718, -0.0702, +0.8394)
  shell 2 (Mn): Tr N=5.2279  μ_S=(-4.6692, +0.0702, -0.8388)  μ_L=(-0.0023, +0.0000, -0.0004)  μ=(-4.6714, +0.0703, -0.8393)
  shell 3 (Mn): Tr N=5.2289  μ_S=(-4.6661, +0.0702, -0.8383)  μ_L=(-0.0022, -0.0000, -0.0003)  μ=(-4.6683, +0.0702, -0.8386)
  shell 4 (Ni): Tr N=8.2621  μ_S=(+1.6928, -0.0255, +0.3041)  μ_L=(+0.0895, -0.0019, +0.0163)  μ=(+1.7823, -0.0273, +0.3204)
  (the other shells' lines are left out)

Our DFT code, high-frequency dielectric tensor by linear response in HSE06, polymorph S1409, and the hybrid's share of exact exchange
  3.724   -0.004   -0.018
 -0.004    3.488   -0.002
 -0.018   -0.002    2.872
3 / trace = 3 / 10.085 = 0.297
Our DFT code warned that the k-mesh looks too coarse for this response.

On the structure relaxed in r2SCAN+EpsX+D4, polymorph S1409 (108 atoms, P1, 21.408 Å³ an atom). The gaps are between the points of a coarse k-mesh, and so are upper limits
method and order                E (eV)         gap (eV)  net moment (μB)  moments (μB)
r2SCAN+EpsX+D4, lowest order    -249036.52651  4.369     0.0              Mn -4.50,+4.53,-4.53,-4.51,+4.50,-4.53,+4.53,+4.51 Ni +1.76,+1.77,+1.77,+1.76,-1.76,-1.77,-1.77,-1.76 Cu +0.75,+0.75,+0.75,+0.75,-0.75,-0.75,-0.75,-0.75
r2SCAN+EpsX+D4, parallel spins  -249036.52411  4.322     64.0             Mn +4.50,+4.53,+4.53,+4.51,+4.50,+4.53,+4.53,+4.51 Ni +1.77,+1.77,+1.77,+1.77,+1.77,+1.77,+1.77,+1.77 Cu +0.75,+0.75,+0.75,+0.75,+0.75,+0.75,+0.75,+0.75
HSE06+D4, lowest order          -248624.07998  2.305     0.0              Cl |m| 0.00 to 0.11 Mn -4.45,+4.48,-4.48,-4.45,+4.45,-4.48,+4.48,+4.45 Ni +1.69,+1.70,+1.70,+1.69,-1.69,-1.70,-1.70,-1.69 Cu +0.67,+0.67,+0.67,+0.67,-0.67,-0.67,-0.67,-0.67

### Limits

An order is the lowest only among the collinear ones that were tried, and on the one state of the open shells that they started from. Any temperature is for classical spins with fitted couplings. For an open f shell that isn't half filled, those leave out the shell's large anisotropy, and the temperature is no prediction.

## Charges and bonding of Mn2Zn3Cu2Ni2Cl18 in polymorph S1409

It is one ordered structure, in space group P1.

Bader's analysis divides space at the surfaces across which the electron density has no gradient, so that each nucleus has a basin. The basins were found in the density of all electrons, rebuilt from the projector-augmented waves, with the weights of Yu and Trinkle in critic2. The smooth valence density was then added up in them, since a grid can't resolve the cusps at the nuclei.

The cell has 54 atoms, and these vectors in Å, which fix the axes x, y and z and all fractional coordinates: a₁ = (10.4726, 0.0000, 0.0000); a₂ = (5.2163, 9.3537, 0.0000); a₃ = (0.0110, 4.3087, 11.5705). The density is that of r²SCAN+rVV10 in VASP at 600 eV, on a 2×2×2 mesh of k-points, and is tabulated on a grid of 180×180×216 points. A Hubbard U − J of 1.7 eV on the d shell of Mn, 2.3 eV on the d shell of Ni and 3.3 eV on the d shell of Cu is added, as calculated in VASP for this composition (for Mn chosen within the range tried to match half of HSE06's gap; for Ni and Cu chosen within the range tried to match HSE06's moment), and the structure is kept as it was relaxed, without a U and with the relaxation's own spins. The spins are parallel, as in the relaxation, which need not be the lowest order.

```
       N       E                     dE             d eps       ncg     rms          rms(c)
DAV:   1     0.145215699231E+05    0.14522E+05   -0.20828E+05 14268   0.320E+03
DAV:   2     0.450540756027E+04   -0.10016E+05   -0.91312E+04 13680   0.127E+03
DAV:   3     0.761696422814E+03   -0.37437E+04   -0.35251E+04 16796   0.783E+02
DAV:   4    -0.245329901786E+03   -0.10070E+04   -0.88568E+03 21152   0.540E+02
DAV:   5    -0.498422581746E+03   -0.25309E+03   -0.23003E+03 21060   0.364E+02
DAV:   6    -0.580974613543E+03   -0.82552E+02   -0.79578E+02 21224   0.252E+02    0.625E+01
DAV:   7    -0.460179379673E+03    0.12080E+03   -0.49919E+02 20824   0.268E+02    0.679E+01
DAV:   8    -0.456714898329E+03    0.34645E+01   -0.14811E+02 19712   0.215E+02    0.211E+01
DAV:   9    -0.465860550416E+03   -0.91457E+01   -0.59572E+01 20952   0.730E+01    0.151E+01
DAV:  10    -0.467895502134E+03   -0.20350E+01   -0.17553E+01 20416   0.523E+01    0.884E+00
DAV:  11    -0.468682835155E+03   -0.78733E+00   -0.14246E+01 20924   0.426E+01    0.479E+00
DAV:  12    -0.469455846437E+03   -0.77301E+00   -0.58228E+00 17568   0.381E+01    0.275E+00
DAV:  13    -0.469744917402E+03   -0.28907E+00   -0.22340E+00 20608   0.147E+01    0.235E+00
DAV:  14    -0.469788780048E+03   -0.43863E-01   -0.59224E-01 21168   0.873E+00    0.172E+00
DAV:  15    -0.469793264976E+03   -0.44849E-02   -0.22287E-01 20408   0.492E+00    0.902E-01
DAV:  16    -0.469802735654E+03   -0.94707E-02   -0.98397E-02 20384   0.491E+00    0.478E-01
DAV:  17    -0.469806368238E+03   -0.36326E-02   -0.37378E-02 21024   0.179E+00    0.339E-01
DAV:  18    -0.469806807346E+03   -0.43911E-03   -0.12200E-02 20264   0.135E+00    0.200E-01
DAV:  19    -0.469807232536E+03   -0.42519E-03   -0.71359E-03 21096   0.883E-01    0.982E-02
DAV:  20    -0.469807006922E+03    0.22561E-03   -0.33106E-03 18320   0.841E-01    0.519E-02
DAV:  21    -0.469807118880E+03   -0.11196E-03   -0.13204E-03 17768   0.364E-01    0.362E-02
DAV:  22    -0.469807155154E+03   -0.36274E-04   -0.40291E-04 15272   0.178E-01    0.302E-02
DAV:  23    -0.469807168852E+03   -0.13698E-04   -0.13401E-04 11328   0.159E-01
   1 F= -.46980717E+03 E0= -.46980717E+03  d E =-.310293E-37  mag=    32.0015
```

This is critic2's table, with the atoms in order of atomic number. Volumes are in bohr³, each of 0.14818 Å³. The last column has the valence electrons in each basin, and the columns cp, ncp and mult, which label the sites, aren't used. Nor are Pop and Lap, the sums of the whole density and its Laplacian, which the cusps spoil.

```
* Integrated atomic properties
# Integrable properties 1 to 4
# Id   cp   ncp   Name  Z   mult     Volume            Pop             Lap          electrons
  1    1    1      Cl   17  --   1.75814312E+02  1.79225354E+01 -2.32321329E+00  7.59490295E+00
  2    2    2      Cl   17  --   1.82000999E+02  1.76008626E+01 -7.52026619E-01  7.64978868E+00
  3    3    3      Cl   17  --   1.74902888E+02  1.73115091E+01 -7.75213330E-02  7.56661186E+00
  4    4    4      Cl   17  --   1.80870457E+02  1.77800170E+01  1.19857557E+00  7.64291703E+00
  5    5    5      Cl   17  --   1.80585721E+02  1.77746523E+01  1.51325505E+00  7.64170837E+00
  6    6    6      Cl   17  --   1.75646106E+02  1.76164842E+01  1.71573066E+00  7.60124104E+00
  7    7    7      Cl   17  --   1.73881751E+02  1.74799214E+01 -2.46657744E+00  7.62811332E+00
  8    8    8      Cl   17  --   1.83563508E+02  1.75379949E+01 -1.02384560E-01  7.64640562E+00
  9    9    9      Cl   17  --   1.75562382E+02  1.76946976E+01  8.61134963E-01  7.59914849E+00
  10   10   10     Cl   17  --   1.75126744E+02  1.75060938E+01 -6.46164042E-01  7.56300927E+00
  11   11   11     Cl   17  --   1.75050540E+02  1.74153381E+01  1.33006882E+00  7.56312535E+00
  12   12   12     Cl   17  --   1.75297581E+02  1.74742502E+01 -3.43483375E-01  7.56915040E+00
  13   13   13     Cl   17  --   1.82270134E+02  1.74209044E+01  1.09018510E+00  7.61330121E+00
  14   14   14     Cl   17  --   1.76529337E+02  1.81174841E+01 -3.47272759E-01  7.63339474E+00
  15   15   15     Cl   17  --   1.83240447E+02  1.76621857E+01 -1.03147913E+00  7.67789045E+00
  16   16   16     Cl   17  --   1.76519939E+02  1.73919893E+01 -4.62453324E-01  7.60353477E+00
  17   17   17     Cl   17  --   1.74142720E+02  1.87289761E+01  3.39506200E+00  7.59097966E+00
  18   18   18     Cl   17  --   1.73096269E+02  1.73339019E+01  1.30610272E+00  7.59265092E+00
  19   19   19     Cl   17  --   1.78194428E+02  1.73790595E+01 -9.49127773E-01  7.61327948E+00
  20   20   20     Cl   17  --   1.73565153E+02  1.74337184E+01 -4.22474445E-01  7.56043767E+00
  21   21   21     Cl   17  --   1.75074460E+02  1.75474135E+01 -1.52013052E+00  7.59855725E+00
  22   22   22     Cl   17  --   1.76795822E+02  1.73146145E+01  1.64830546E+00  7.60373462E+00
  23   23   23     Cl   17  --   1.80016183E+02  1.73509377E+01 -1.44333064E+00  7.57806439E+00
  24   24   24     Cl   17  --   1.71620484E+02  1.75892201E+01 -9.14511200E-01  7.59137092E+00
  25   25   25     Cl   17  --   1.80807586E+02  1.74221791E+01  3.04892739E-01  7.63817350E+00
  26   26   26     Cl   17  --   1.79516606E+02  1.77809803E+01  3.06065848E-01  7.64007493E+00
  27   27   27     Cl   17  --   1.80334042E+02  1.75831465E+01 -1.15087577E+00  7.61097792E+00
  28   28   28     Cl   17  --   1.75066867E+02  1.74916094E+01 -7.73360229E-01  7.56256905E+00
  29   29   29     Cl   17  --   1.76221967E+02  1.74012372E+01  1.67489375E+00  7.63764905E+00
  30   30   30     Cl   17  --   1.79155705E+02  1.75007181E+01 -1.80125140E+00  7.63787603E+00
  31   31   31     Cl   17  --   1.71796227E+02  1.73844397E+01  7.99575729E-01  7.56018448E+00
  32   32   32     Cl   17  --   1.80381226E+02  1.75203565E+01 -8.73684868E-02  7.64311481E+00
  33   33   33     Cl   17  --   1.82572699E+02  1.80411564E+01 -2.99159432E+00  7.64243676E+00
  34   34   34     Cl   17  --   1.80432125E+02  1.75553603E+01 -7.14633219E-01  7.64149980E+00
  35   35   35     Cl   17  --   1.79246681E+02  1.76332026E+01 -1.04801223E+00  7.63562666E+00
  36   36   36     Cl   17  --   1.74095278E+02  1.76496575E+01 -1.96809223E+00  7.59685616E+00
  37   37   37     Mn   25  --   7.34311265E+01  2.39442200E+01  1.80409767E+00  1.35625904E+01
  38   38   38     Mn   25  --   7.40246925E+01  2.44542358E+01  1.70560419E+00  1.35623561E+01
  39   39   39     Mn   25  --   7.36030730E+01  2.32476530E+01  1.21011118E+00  1.35604945E+01
  40   40   40     Mn   25  --   7.37725825E+01  2.28611668E+01  1.68590739E+00  1.35625263E+01
  41   41   41     Ni   28  --   6.72473871E+01  2.66582412E+01 -2.41574234E-01  1.68265384E+01
  42   42   42     Ni   28  --   6.74111762E+01  2.64626887E+01  2.18774593E+00  1.68275470E+01
  43   43   43     Ni   28  --   6.72598365E+01  2.63728890E+01 -2.18786464E+00  1.68255542E+01
  44   44   44     Ni   28  --   6.71008852E+01  2.68520485E+01 -4.87521052E+00  1.68266694E+01
  45   45   45     Cu   29  --   7.01740243E+01  2.84110319E+01  1.12026754E-01  1.79299059E+01
  46   46   46     Cu   29  --   6.96396936E+01  2.75361801E+01  9.11622461E-01  1.79242971E+01
  47   47   47     Cu   29  --   6.96179321E+01  2.71219516E+01  1.24275555E+00  1.79305840E+01
  48   48   48     Cu   29  --   6.94372788E+01  2.73733018E+01  1.05661344E+00  1.79317344E+01
  49   49   49     Zn   30  --   6.96235357E+01  2.79069254E+01  2.86365027E+00  1.07924018E+01
  50   50   50     Zn   30  --   6.88652558E+01  2.98291713E+01 -6.47341207E-01  1.07921128E+01
  51   51   51     Zn   30  --   6.95894863E+01  2.91640601E+01  1.72468850E+00  1.07923242E+01
  52   52   52     Zn   30  --   6.91635290E+01  2.81886752E+01 -1.66948928E+00  1.07952727E+01
  53   53   53     Zn   30  --   6.94667400E+01  2.84517789E+01 -3.90874454E-02  1.07948943E+01
  54   54   54     Zn   30  --   7.02610310E+01  2.98010087E+01  3.49233907E-01  1.07918423E+01
------------------------------------------------------------------------------------------------
  Sum                            7.64868464E+03  1.11798603E+03 -7.35435601E-11  5.32000004E+02
```

critic2 took 31.6 s, reading the grids included, with 16 threads (AMD EPYC).

The basins hold 532.000 of the cell's 532 valence electrons, and fill 1133.42 of its 1133.42 Å³. An atom's charge is the valence count that the calculation gives it, less the electrons N in its basin. Its radius is that of a sphere of the basin's volume.

The moments are sums of VASP's spin density in soft-edged spheres round the atoms, as large as can be without overlapping (radii Cl 1.03 Å, Mn 1.11 Å, Ni 1.07 Å, Cu 1.03 Å). They miss the spin between the spheres, so they can lie below VASP's projected moments.

| Site | Atoms | Fractional position | Valence | N | Charge (e) | Volume (Å³) | Radius (Å) | Moment in a sphere (μB) |
| --- | --- | --- | --- | --- | --- | --- | --- | --- |
| Mn1 | 1 | 0.496 0.672 0.492 | 15 | 13.563 | +1.437 | 10.88 | 1.37 | +4.44 |
| Mn2 | 1 | 0.832 0.667 0.995 | 15 | 13.562 | +1.438 | 10.97 | 1.38 | +4.44 |
| Mn3 | 1 | 0.168 0.335 0.500 | 15 | 13.560 | +1.440 | 10.91 | 1.38 | +4.44 |
| Mn4 | 1 | 0.831 0.331 0.993 | 15 | 13.562 | +1.438 | 10.93 | 1.38 | +4.44 |
| Zn1 | 1 | 0.835 0.331 0.499 | 12 | 10.792 | +1.208 | 10.32 | 1.35 | 0.00 |
| Zn2 | 1 | 0.165 0.001 0.500 | 12 | 10.792 | +1.208 | 10.20 | 1.35 | 0.00 |
| Zn3 | 1 | 0.173 0.333 0.008 | 12 | 10.792 | +1.208 | 10.31 | 1.35 | 0.00 |
| Zn4 | 1 | 0.164 0.676 0.491 | 12 | 10.795 | +1.205 | 10.25 | 1.35 | 0.00 |
| Zn5 | 1 | 0.509 0.991 0.510 | 12 | 10.795 | +1.205 | 10.29 | 1.35 | 0.00 |
| Zn6 | 1 | 0.172 0.998 0.006 | 12 | 10.792 | +1.208 | 10.41 | 1.35 | 0.00 |
| Cu1 | 1 | 0.499 0.333 0.999 | 19 | 17.930 | +1.070 | 10.40 | 1.35 | +0.68 |
| Cu2 | 1 | 0.503 0.330 0.501 | 19 | 17.924 | +1.076 | 10.32 | 1.35 | +0.68 |
| Cu3 | 1 | 0.502 0.000 0.999 | 19 | 17.931 | +1.069 | 10.32 | 1.35 | +0.68 |
| Cu4 | 1 | 0.498 0.666 0.000 | 19 | 17.932 | +1.068 | 10.29 | 1.35 | +0.68 |
| Ni1 | 1 | 0.170 0.669 0.005 | 18 | 16.826 | +1.174 | 9.96 | 1.33 | +1.69 |
| Ni2 | 1 | 0.834 0.997 0.995 | 18 | 16.828 | +1.172 | 9.99 | 1.34 | +1.69 |
| Ni3 | 1 | 0.834 0.995 0.502 | 18 | 16.826 | +1.174 | 9.97 | 1.34 | +1.69 |
| Ni4 | 1 | 0.834 0.666 0.498 | 18 | 16.827 | +1.173 | 9.94 | 1.33 | +1.69 |
| Cl1 | 1 | 0.635 0.382 0.612 | 7 | 7.595 | -0.595 | 26.05 | 1.84 | +0.09 |
| Cl2 | 1 | 0.347 0.631 0.370 | 7 | 7.650 | -0.650 | 26.97 | 1.86 | +0.03 |
| Cl3 | 1 | 0.256 0.502 0.891 | 7 | 7.567 | -0.567 | 25.92 | 1.84 | +0.10 |
| Cl4 | 1 | 0.084 0.170 0.120 | 7 | 7.643 | -0.643 | 26.80 | 1.86 | +0.03 |
| Cl5 | 1 | 0.299 0.729 0.616 | 7 | 7.642 | -0.642 | 26.76 | 1.86 | +0.03 |
| Cl6 | 1 | 0.018 0.954 0.381 | 7 | 7.601 | -0.601 | 26.03 | 1.84 | +0.04 |
| Cl7 | 1 | 0.929 0.830 0.884 | 7 | 7.628 | -0.628 | 25.77 | 1.83 | +0.11 |
| Cl8 | 1 | 0.736 0.503 0.115 | 7 | 7.646 | -0.646 | 27.20 | 1.87 | +0.11 |
| Cl9 | 1 | 0.969 0.056 0.615 | 7 | 7.599 | -0.599 | 26.02 | 1.84 | +0.04 |
| Cl10 | 1 | 0.692 0.268 0.389 | 7 | 7.563 | -0.563 | 25.95 | 1.84 | +0.10 |
| Cl11 | 1 | 0.593 0.137 0.880 | 7 | 7.563 | -0.563 | 25.94 | 1.84 | +0.11 |
| Cl12 | 1 | 0.417 0.859 0.119 | 7 | 7.569 | -0.569 | 25.98 | 1.84 | +0.07 |
| Cl13 | 1 | 0.316 0.393 0.614 | 7 | 7.613 | -0.613 | 27.01 | 1.86 | +0.09 |
| Cl14 | 1 | 0.021 0.617 0.381 | 7 | 7.633 | -0.633 | 26.16 | 1.84 | +0.07 |
| Cl15 | 1 | 0.931 0.491 0.879 | 7 | 7.678 | -0.678 | 27.15 | 1.86 | +0.05 |
| Cl16 | 1 | 0.742 0.161 0.110 | 7 | 7.604 | -0.604 | 26.16 | 1.84 | +0.13 |
| Cl17 | 1 | 0.972 0.723 0.611 | 7 | 7.591 | -0.591 | 25.81 | 1.83 | +0.09 |
| Cl18 | 1 | 0.702 0.935 0.387 | 7 | 7.593 | -0.593 | 25.65 | 1.83 | +0.09 |
| Cl19 | 1 | 0.580 0.808 0.878 | 7 | 7.613 | -0.613 | 26.41 | 1.85 | +0.09 |
| Cl20 | 1 | 0.410 0.527 0.119 | 7 | 7.560 | -0.560 | 25.72 | 1.83 | +0.11 |
| Cl21 | 1 | 0.654 0.033 0.624 | 7 | 7.599 | -0.599 | 25.94 | 1.84 | +0.04 |
| Cl22 | 1 | 0.376 0.277 0.387 | 7 | 7.604 | -0.604 | 26.20 | 1.84 | +0.09 |
| Cl23 | 1 | 0.263 0.163 0.887 | 7 | 7.578 | -0.578 | 26.68 | 1.85 | +0.07 |
| Cl24 | 1 | 0.076 0.840 0.114 | 7 | 7.591 | -0.591 | 25.43 | 1.82 | +0.08 |
| Cl25 | 1 | 0.964 0.396 0.617 | 7 | 7.638 | -0.638 | 26.79 | 1.86 | +0.07 |
| Cl26 | 1 | 0.704 0.607 0.380 | 7 | 7.640 | -0.640 | 26.60 | 1.85 | +0.07 |
| Cl27 | 1 | 0.580 0.475 0.876 | 7 | 7.611 | -0.611 | 26.72 | 1.85 | +0.09 |
| Cl28 | 1 | 0.416 0.192 0.120 | 7 | 7.563 | -0.563 | 25.94 | 1.84 | +0.07 |
| Cl29 | 1 | 0.648 0.713 0.618 | 7 | 7.638 | -0.638 | 26.11 | 1.84 | +0.07 |
| Cl30 | 1 | 0.360 0.958 0.382 | 7 | 7.638 | -0.638 | 26.55 | 1.85 | +0.03 |
| Cl31 | 1 | 0.259 0.826 0.890 | 7 | 7.560 | -0.560 | 25.46 | 1.82 | +0.11 |
| Cl32 | 1 | 0.085 0.508 0.120 | 7 | 7.643 | -0.643 | 26.73 | 1.85 | +0.07 |
| Cl33 | 1 | 0.306 0.054 0.620 | 7 | 7.642 | -0.642 | 27.05 | 1.86 | +0.03 |
| Cl34 | 1 | 0.025 0.277 0.379 | 7 | 7.641 | -0.641 | 26.74 | 1.85 | +0.03 |
| Cl35 | 1 | 0.926 0.151 0.881 | 7 | 7.636 | -0.636 | 26.56 | 1.85 | +0.07 |
| Cl36 | 1 | 0.741 0.844 0.112 | 7 | 7.597 | -0.597 | 25.80 | 1.83 | +0.13 |

For an error bar the charges were found again in r²SCAN+U with lighter settings: 500 eV, a 1×1×1 mesh, a grid of 144×150×180 points and no rVV10.

```
* Integrated atomic properties
# Integrable properties 1 to 4
# Id   cp   ncp   Name  Z   mult     Volume            Pop             Lap          electrons
  1    1    1      Cl   17  --   1.75907567E+02  1.72669811E+01  1.96743679E-01  7.59683681E+00
  2    2    2      Cl   17  --   1.82142117E+02  1.72947343E+01  7.46919389E-01  7.65358517E+00
  3    3    3      Cl   17  --   1.75008987E+02  1.72638729E+01  1.53631264E+00  7.56901785E+00
  4    4    4      Cl   17  --   1.80986668E+02  1.72674851E+01 -8.65331248E-01  7.64588413E+00
  5    5    5      Cl   17  --   1.80707840E+02  1.77009396E+01 -3.52862794E-01  7.64511248E+00
  6    6    6      Cl   17  --   1.75781188E+02  1.72048117E+01 -3.00508757E-02  7.60460957E+00
  7    7    7      Cl   17  --   1.74035636E+02  1.74214888E+01 -1.13565195E+00  7.63090512E+00
  8    8    8      Cl   17  --   1.83691524E+02  1.76183350E+01 -4.26438651E-01  7.64894628E+00
  9    9    9      Cl   17  --   1.75667106E+02  1.73350752E+01  2.85455596E+00  7.60220084E+00
  10   10   10     Cl   17  --   1.75217622E+02  1.76615752E+01 -1.25192737E+00  7.56465268E+00
  11   11   11     Cl   17  --   1.75190398E+02  1.72025700E+01 -3.16020047E+00  7.56511439E+00
  12   12   12     Cl   17  --   1.75443019E+02  1.74827499E+01  1.31311650E+00  7.57175926E+00
  13   13   13     Cl   17  --   1.82397998E+02  1.70993877E+01  1.18355670E+00  7.61567054E+00
  14   14   14     Cl   17  --   1.76661844E+02  1.72655097E+01  9.60360786E-01  7.63653874E+00
  15   15   15     Cl   17  --   1.83360575E+02  1.78611443E+01  8.92602745E-01  7.68064350E+00
  16   16   16     Cl   17  --   1.76653912E+02  1.83791403E+01  8.22348728E-01  7.60608336E+00
  17   17   17     Cl   17  --   1.74259509E+02  1.75053396E+01  1.57990590E+00  7.59380863E+00
  18   18   18     Cl   17  --   1.73234770E+02  1.77211030E+01 -1.70398169E+00  7.59582189E+00
  19   19   19     Cl   17  --   1.78337688E+02  1.76551726E+01  2.03397241E+00  7.61619694E+00
  20   20   20     Cl   17  --   1.73702340E+02  1.75652213E+01 -1.55346665E+00  7.56230969E+00
  21   21   21     Cl   17  --   1.75227079E+02  1.79487791E+01 -5.48188120E-01  7.60234288E+00
  22   22   22     Cl   17  --   1.76891940E+02  1.72357087E+01 -1.76085621E+00  7.60584224E+00
  23   23   23     Cl   17  --   1.80125979E+02  1.77159398E+01  1.28802078E+00  7.58042165E+00
  24   24   24     Cl   17  --   1.71746328E+02  1.75216820E+01 -1.39226201E-01  7.59407444E+00
  25   25   25     Cl   17  --   1.80946863E+02  1.75051181E+01  4.74134632E-02  7.64114046E+00
  26   26   26     Cl   17  --   1.79653825E+02  1.72426208E+01  7.81712366E-01  7.64336268E+00
  27   27   27     Cl   17  --   1.80501837E+02  1.72062463E+01  7.25294767E-01  7.61399294E+00
  28   28   28     Cl   17  --   1.75190805E+02  1.74149538E+01 -4.07996298E-01  7.56508083E+00
  29   29   29     Cl   17  --   1.76362289E+02  1.80109299E+01 -3.36518153E+00  7.64085148E+00
  30   30   30     Cl   17  --   1.79225697E+02  1.73553087E+01  3.36174339E-01  7.64073634E+00
  31   31   31     Cl   17  --   1.71877116E+02  1.81861103E+01 -3.09517701E-01  7.56195754E+00
  32   32   32     Cl   17  --   1.80555468E+02  1.72794512E+01  6.50487485E-01  7.64644310E+00
  33   33   33     Cl   17  --   1.82691295E+02  1.80395041E+01 -3.42977084E+00  7.64574506E+00
  34   34   34     Cl   17  --   1.80549387E+02  1.72574078E+01  9.36844318E-01  7.64429648E+00
  35   35   35     Cl   17  --   1.79385738E+02  1.72466873E+01  4.56159912E-01  7.63838338E+00
  36   36   36     Cl   17  --   1.74224751E+02  1.72578991E+01  2.33016250E+00  7.59920918E+00
  37   37   37     Mn   25  --   7.30704792E+01  2.25853388E+01  5.04035957E-01  1.35534904E+01
  38   38   38     Mn   25  --   7.36159805E+01  2.46441586E+01 -1.51697247E+00  1.35532311E+01
  39   39   39     Mn   25  --   7.32149464E+01  2.35353908E+01 -3.04185864E+00  1.35511939E+01
  40   40   40     Mn   25  --   7.33705934E+01  2.25539728E+01 -2.25868777E+00  1.35534068E+01
  41   41   41     Ni   28  --   6.69764293E+01  2.59768564E+01  2.32420645E+00  1.68222281E+01
  42   42   42     Ni   28  --   6.71231144E+01  2.61755568E+01 -1.31120925E-01  1.68230365E+01
  43   43   43     Ni   28  --   6.70256361E+01  2.58637629E+01 -3.79889428E-01  1.68214402E+01
  44   44   44     Ni   28  --   6.68710125E+01  2.77287870E+01 -2.79130139E-01  1.68224914E+01
  45   45   45     Cu   29  --   7.00529291E+01  2.98389619E+01  2.62561309E+00  1.79297561E+01
  46   46   46     Cu   29  --   6.95232714E+01  2.70305390E+01  4.98116073E-02  1.79238396E+01
  47   47   47     Cu   29  --   6.94788431E+01  2.72329261E+01 -4.33186838E-01  1.79301013E+01
  48   48   48     Cu   29  --   6.93073061E+01  2.73934875E+01 -2.83075117E-01  1.79308933E+01
  49   49   49     Zn   30  --   6.93971887E+01  2.79462228E+01 -8.21412170E-01  1.07852733E+01
  50   50   50     Zn   30  --   6.86228601E+01  3.17468899E+01  2.66186178E+00  1.07845809E+01
  51   51   51     Zn   30  --   6.93410433E+01  2.83075297E+01 -1.33272331E+00  1.07852083E+01
  52   52   52     Zn   30  --   6.89422761E+01  2.75456766E+01 -1.84196881E-01  1.07882956E+01
  53   53   53     Zn   30  --   6.92208594E+01  2.78008781E+01  3.75098977E+00  1.07875293E+01
  54   54   54     Zn   30  --   6.99851651E+01  2.89299918E+01 -2.48628171E+00  1.07844177E+01
------------------------------------------------------------------------------------------------
  Sum                            7.64868464E+03  1.11303391E+03 -3.41375817E-11  5.31999992E+02
```

critic2 took 16.6 s, reading the grids included, with 16 threads (AMD EPYC).

Then they were found with those settings in the hybrid HSE06, with no U.

```
       N       E                     dE             d eps       ncg     rms          rms(c)
DAV:   1    -0.256955041297E+03   -0.25696E+03   -0.47155E+00  2032   0.390E+01    0.331E+00
DAV:   2    -0.257167736180E+03   -0.21269E+00   -0.22477E+00  2400   0.105E+01    0.363E+00
DAV:   3    -0.257167783705E+03   -0.47525E-04   -0.18117E-01  2016   0.758E+00    0.316E+00
DAV:   4    -0.257182006493E+03   -0.14223E-01   -0.12006E-01  2160   0.260E+00    0.249E+00
DAV:   5    -0.257182744871E+03   -0.73838E-03   -0.18515E-02  1872   0.229E+00    0.185E+00
DAV:   6    -0.257181702714E+03    0.10422E-02   -0.40198E-03  1088   0.165E+00    0.139E+00
DAV:   7    -0.257181588505E+03    0.11421E-03   -0.26544E-03   992   0.725E-01    0.105E+00
DAV:   8    -0.257181699746E+03   -0.11124E-03   -0.25532E-03   896   0.589E-01    0.791E-01
DAV:   9    -0.257181910641E+03   -0.21090E-03   -0.25775E-03   976   0.402E-01    0.599E-01
DAV:  10    -0.257181955469E+03   -0.44828E-04   -0.83340E-04   816   0.530E-01    0.454E-01
DAV:  11    -0.257182015505E+03   -0.60036E-04   -0.74553E-04   784   0.327E-01    0.347E-01
DAV:  12    -0.257182083211E+03   -0.67706E-04   -0.72555E-04   752   0.466E-01    0.265E-01
DAV:  13    -0.257182136403E+03   -0.53192E-04   -0.52546E-04   752   0.326E-01    0.204E-01
DAV:  14    -0.257182190738E+03   -0.54335E-04   -0.51188E-04   752   0.358E-01
   1 F= -.25718219E+03 E0= -.25718219E+03  d E =-.582582E-68  mag=    32.0000
```

```
* Integrated atomic properties
# Integrable properties 1 to 4
# Id   cp   ncp   Name  Z   mult     Volume            Pop             Lap          electrons
  1    1    1      Cl   17  --   1.75849944E+02  1.72673244E+01  2.28303519E-01  7.59747968E+00
  2    2    2      Cl   17  --   1.82117320E+02  1.72963255E+01  7.42181239E-01  7.65544255E+00
  3    3    3      Cl   17  --   1.74901263E+02  1.72628448E+01  1.43843779E+00  7.56786496E+00
  4    4    4      Cl   17  --   1.81105975E+02  1.72699767E+01 -8.65844017E-01  7.64843118E+00
  5    5    5      Cl   17  --   1.80844542E+02  1.77031380E+01 -3.49762300E-01  7.64778254E+00
  6    6    6      Cl   17  --   1.75865248E+02  1.72055611E+01 -5.98244858E-02  7.60553974E+00
  7    7    7      Cl   17  --   1.73739388E+02  1.74158089E+01 -1.04966328E+00  7.62484965E+00
  8    8    8      Cl   17  --   1.83470873E+02  1.76161153E+01 -3.70540687E-01  7.64686690E+00
  9    9    9      Cl   17  --   1.75752717E+02  1.73361771E+01  2.76292496E+00  7.60348632E+00
  10   10   10     Cl   17  --   1.75165117E+02  1.76610555E+01 -1.24594247E+00  7.56447579E+00
  11   11   11     Cl   17  --   1.74878438E+02  1.72000586E+01 -3.22338759E+00  7.56213467E+00
  12   12   12     Cl   17  --   1.75354223E+02  1.74848075E+01  1.24820071E+00  7.57341868E+00
  13   13   13     Cl   17  --   1.82363580E+02  1.70993595E+01  1.13261247E+00  7.61618583E+00
  14   14   14     Cl   17  --   1.76583668E+02  1.72634635E+01  1.01576970E+00  7.63477900E+00
  15   15   15     Cl   17  --   1.83313956E+02  1.78607899E+01  8.65688052E-01  7.68052135E+00
  16   16   16     Cl   17  --   1.76389174E+02  1.83754019E+01  9.93698582E-01  7.60218975E+00
  17   17   17     Cl   17  --   1.74154377E+02  1.75026097E+01  1.54257326E+00  7.59118500E+00
  18   18   18     Cl   17  --   1.73111841E+02  1.77179385E+01 -1.52396005E+00  7.59268668E+00
  19   19   19     Cl   17  --   1.78078037E+02  1.76541891E+01  1.89845072E+00  7.61499929E+00
  20   20   20     Cl   17  --   1.73390423E+02  1.75625864E+01 -1.62509920E+00  7.55931919E+00
  21   21   21     Cl   17  --   1.75154065E+02  1.79486900E+01 -5.31796598E-01  7.60216247E+00
  22   22   22     Cl   17  --   1.76833451E+02  1.72357391E+01 -1.78404972E+00  7.60623183E+00
  23   23   23     Cl   17  --   1.80235740E+02  1.77192529E+01  1.15887054E+00  7.58365227E+00
  24   24   24     Cl   17  --   1.71625661E+02  1.75192034E+01 -9.22827016E-02  7.59117730E+00
  25   25   25     Cl   17  --   1.80892196E+02  1.75041031E+01  4.10094512E-02  7.64050279E+00
  26   26   26     Cl   17  --   1.79590402E+02  1.72410025E+01  7.90887707E-01  7.64208048E+00
  27   27   27     Cl   17  --   1.80250525E+02  1.72049946E+01  8.81055801E-01  7.61253208E+00
  28   28   28     Cl   17  --   1.75116017E+02  1.74168359E+01 -2.54837275E-01  7.56663917E+00
  29   29   29     Cl   17  --   1.76276875E+02  1.80087702E+01 -3.24509599E+00  7.63896256E+00
  30   30   30     Cl   17  --   1.79354456E+02  1.73579384E+01  2.65294043E-01  7.64378509E+00
  31   31   31     Cl   17  --   1.71764552E+02  1.81848804E+01 -2.38983136E-01  7.56060827E+00
  32   32   32     Cl   17  --   1.80468833E+02  1.72776543E+01  6.25644172E-01  7.64454902E+00
  33   33   33     Cl   17  --   1.82832907E+02  1.80418465E+01 -3.31996159E+00  7.64862738E+00
  34   34   34     Cl   17  --   1.80686765E+02  1.72599483E+01  9.13363601E-01  7.64735905E+00
  35   35   35     Cl   17  --   1.79311364E+02  1.72454039E+01  5.19892686E-01  7.63690131E+00
  36   36   36     Cl   17  --   1.73950074E+02  1.72540372E+01  2.14329271E+00  7.59509418E+00
  37   37   37     Mn   25  --   7.34615195E+01  2.25920019E+01  5.16020124E-01  1.35595619E+01
  38   38   38     Mn   25  --   7.40123808E+01  2.46505662E+01 -1.42230555E+00  1.35588418E+01
  39   39   39     Mn   25  --   7.36015992E+01  2.35417592E+01 -3.06366050E+00  1.35570144E+01
  40   40   40     Mn   25  --   7.37682340E+01  2.25605848E+01 -2.31236600E+00  1.35593112E+01
  41   41   41     Ni   28  --   6.75515419E+01  2.59921166E+01  2.17567756E+00  1.68372271E+01
  42   42   42     Ni   28  --   6.76986569E+01  2.61905598E+01 -3.48557028E-01  1.68378746E+01
  43   43   43     Ni   28  --   6.75873581E+01  2.58786860E+01 -4.20931945E-01  1.68364399E+01
  44   44   44     Ni   28  --   6.74432327E+01  2.77437938E+01 -3.52193014E-01  1.68375218E+01
  45   45   45     Cu   29  --   7.04928890E+01  2.98377560E+01  3.10502673E+00  1.79284704E+01
  46   46   46     Cu   29  --   6.99593247E+01  2.70290287E+01  1.32835698E-01  1.79223393E+01
  47   47   47     Cu   29  --   6.99400064E+01  2.72326239E+01 -5.37918728E-01  1.79295857E+01
  48   48   48     Cu   29  --   6.97732068E+01  2.73934898E+01 -4.25341469E-01  1.79306992E+01
  49   49   49     Zn   30  --   6.89115131E+01  2.79355320E+01 -8.93445237E-01  1.07748948E+01
  50   50   50     Zn   30  --   6.81656863E+01  3.17369798E+01  2.62055150E+00  1.07750629E+01
  51   51   51     Zn   30  --   6.88512110E+01  2.82972337E+01 -1.28852679E+00  1.07750534E+01
  52   52   52     Zn   30  --   6.84819516E+01  2.75357150E+01 -2.46809063E-01  1.07785726E+01
  53   53   53     Zn   30  --   6.87425183E+01  2.77905265E+01  3.72635431E+00  1.07773946E+01
  54   54   54     Zn   30  --   6.94678203E+01  2.89190952E+01 -2.39153126E+00  1.07736226E+01
------------------------------------------------------------------------------------------------
  Sum                            7.64868464E+03  1.11303388E+03 -1.93147720E-11  5.31999992E+02
```

The error bar is the root of the sum of the squares of the two changes in each element's mean. It covers the settings and the choice between these two functionals, and not the choice of how to divide space.

| Element | First run (e) | Lighter settings (e) | HSE06 (e) | ± |
| --- | --- | --- | --- | --- |
| Mn | +1.438 | +1.447 | +1.441 | 0.011 |
| Zn | +1.207 | +1.214 | +1.224 | 0.012 |
| Cu | +1.071 | +1.071 | +1.072 | 0.001 |
| Ni | +1.173 | +1.178 | +1.163 | 0.016 |
| Cl | -0.610 | -0.613 | -0.613 | 0.003 |

Hirshfeld's rule divides space otherwise. It shares the density at each point among the atoms in proportion to their free, neutral densities, and usually gives smaller charges. Here it was applied to the smooth valence density of the first run.

```
* Integrated atomic properties
# Integrable properties 1 to 4
# Id   cp   ncp   Name  Z   mult     Volume            Pop             Lap          electrons
  1    1    1      Cl   17  --   1.51104341E+02  1.74520049E+01 -6.68925423E-01  7.13154636E+00
  2    2    2      Cl   17  --   1.54225843E+02  1.71162599E+01 -7.56628960E-01  7.16987004E+00
  3    3    3      Cl   17  --   1.52462274E+02  1.68682421E+01 -5.97459026E-01  7.13038707E+00
  4    4    4      Cl   17  --   1.52685164E+02  1.72746811E+01 -8.05460302E-01  7.14042589E+00
  5    5    5      Cl   17  --   1.53838520E+02  1.72715603E+01 -7.90576216E-01  7.14154678E+00
  6    6    6      Cl   17  --   1.51539493E+02  1.71433384E+01 -6.89494709E-01  7.13161328E+00
  7    7    7      Cl   17  --   1.46418397E+02  1.69375766E+01 -8.42742148E-01  7.09439244E+00
  8    8    8      Cl   17  --   1.53570829E+02  1.70145304E+01 -8.30671683E-01  7.13179348E+00
  9    9    9      Cl   17  --   1.51557014E+02  1.72233160E+01 -6.92323511E-01  7.13108845E+00
  10   10   10     Cl   17  --   1.52581231E+02  1.70641441E+01 -6.00254164E-01  7.12819171E+00
  11   11   11     Cl   17  --   1.52865665E+02  1.70008238E+01 -5.28947478E-01  7.15845887E+00
  12   12   12     Cl   17  --   1.53250439E+02  1.70747209E+01 -5.06079466E-01  7.17632755E+00
  13   13   13     Cl   17  --   1.55840071E+02  1.69452617E+01 -7.18150068E-01  7.14473298E+00
  14   14   14     Cl   17  --   1.49284339E+02  1.75940604E+01 -8.11954751E-01  7.11579360E+00
  15   15   15     Cl   17  --   1.51506672E+02  1.71045618E+01 -9.34238670E-01  7.12547443E+00
  16   16   16     Cl   17  --   1.50602266E+02  1.68962202E+01 -7.30991675E-01  7.11708243E+00
  17   17   17     Cl   17  --   1.50087426E+02  1.82419397E+01 -7.11973453E-01  7.10994824E+00
  18   18   18     Cl   17  --   1.49409481E+02  1.68463316E+01 -7.12101810E-01  7.11133780E+00
  19   19   19     Cl   17  --   1.52604242E+02  1.69267874E+01 -6.44646952E-01  7.17042904E+00
  20   20   20     Cl   17  --   1.52026656E+02  1.70212840E+01 -5.09991337E-01  7.15807011E+00
  21   21   21     Cl   17  --   1.51405380E+02  1.70993165E+01 -6.27528228E-01  7.15571283E+00
  22   22   22     Cl   17  --   1.51835085E+02  1.68440222E+01 -6.84738063E-01  7.14089820E+00
  23   23   23     Cl   17  --   1.56402451E+02  1.69273128E+01 -5.86766070E-01  7.15912117E+00
  24   24   24     Cl   17  --   1.47209316E+02  1.70979904E+01 -7.21676228E-01  7.10616202E+00
  25   25   25     Cl   17  --   1.52448327E+02  1.68987281E+01 -8.36485628E-01  7.12028133E+00
  26   26   26     Cl   17  --   1.51204243E+02  1.72556473E+01 -8.37176824E-01  7.12057740E+00
  27   27   27     Cl   17  --   1.54150733E+02  1.71292737E+01 -6.42226746E-01  7.16669646E+00
  28   28   28     Cl   17  --   1.54205011E+02  1.70960216E+01 -4.74609509E-01  7.17395850E+00
  29   29   29     Cl   17  --   1.48901333E+02  1.68754215E+01 -8.22154781E-01  7.11783351E+00
  30   30   30     Cl   17  --   1.52091272E+02  1.69977606E+01 -7.93513074E-01  7.13769492E+00
  31   31   31     Cl   17  --   1.50269459E+02  1.69431874E+01 -5.76461155E-01  7.12659123E+00
  32   32   32     Cl   17  --   1.51157316E+02  1.69954126E+01 -8.43764596E-01  7.12388246E+00
  33   33   33     Cl   17  --   1.54502627E+02  1.75370663E+01 -8.03789429E-01  7.14118269E+00
  34   34   34     Cl   17  --   1.52963741E+02  1.70498165E+01 -8.01154118E-01  7.13891645E+00
  35   35   35     Cl   17  --   1.51270167E+02  1.71125527E+01 -8.23095878E-01  7.12061195E+00
  36   36   36     Cl   17  --   1.48738278E+02  1.71558494E+01 -7.14522155E-01  7.11265529E+00
  37   37   37     Mn   25  --   1.46100038E+02  2.52005775E+01  2.32509443E+00  1.48026867E+01
  38   38   38     Mn   25  --   1.47751195E+02  2.56970344E+01  2.28884895E+00  1.47902535E+01
  39   39   39     Mn   25  --   1.47975919E+02  2.45035297E+01  2.33592143E+00  1.48003265E+01
  40   40   40     Mn   25  --   1.48449599E+02  2.41110050E+01  2.30618649E+00  1.47970589E+01
  41   41   41     Ni   28  --   1.17786249E+02  2.76956433E+01  1.51582239E+00  1.78455671E+01
  42   42   42     Ni   28  --   1.17493946E+02  2.74932842E+01  1.48502690E+00  1.78399733E+01
  43   43   43     Ni   28  --   1.17204153E+02  2.74153181E+01  1.54125525E+00  1.78491067E+01
  44   44   44     Ni   28  --   1.16153365E+02  2.78843704E+01  1.48104052E+00  1.78401801E+01
  45   45   45     Cu   29  --   1.08956682E+02  2.91315888E+01  7.33453622E-01  1.86281950E+01
  46   46   46     Cu   29  --   1.07488790E+02  2.82571022E+01  7.37690931E-01  1.86226767E+01
  47   47   47     Cu   29  --   1.08242411E+02  2.78474592E+01  7.48029819E-01  1.86335937E+01
  48   48   48     Cu   29  --   1.07627193E+02  2.80944728E+01  7.13240499E-01  1.86302564E+01
  49   49   49     Zn   30  --   1.15323576E+02  2.87844239E+01  1.24866894E+00  1.16699317E+01
  50   50   50     Zn   30  --   1.14076563E+02  3.07144822E+01  1.23880031E+00  1.16770223E+01
  51   51   51     Zn   30  --   1.16314506E+02  3.00469329E+01  1.25038876E+00  1.16753403E+01
  52   52   52     Zn   30  --   1.14160566E+02  2.90667523E+01  1.22636840E+00  1.16733908E+01
  53   53   53     Zn   30  --   1.14323791E+02  2.93286092E+01  1.23142038E+00  1.16717592E+01
  54   54   54     Zn   30  --   1.17040992E+02  3.06804228E+01  1.26601627E+00  1.16713976E+01
------------------------------------------------------------------------------------------------
  Sum                            7.64868464E+03  1.11798603E+03  4.12433865E-10  5.32000004E+02
```

critic2 took 29.7 s, reading the grids included, with 16 threads (AMD EPYC).

| Element | Valence | Mean N | Hirshfeld charge (e) | Bader charge (e) |
| --- | --- | --- | --- | --- |
| Mn | 15 | 14.798 | +0.202 | +1.438 |
| Zn | 12 | 11.673 | +0.327 | +1.207 |
| Cu | 19 | 18.629 | +0.371 | +1.071 |
| Ni | 18 | 17.844 | +0.156 | +1.173 |
| Cl | 7 | 7.136 | -0.136 | -0.610 |

The nominal charges are oxidation states that were assumed with the composition, and not calculated, so they need not be this structure's. Against them the mean Bader charges are Mn +1.44 for +2 (72%), Zn +1.21 for +2 (60%), Cu +1.07 for +2 (54%), Ni +1.17 for +2 (59%) and Cl -0.61 for -1 (61%).

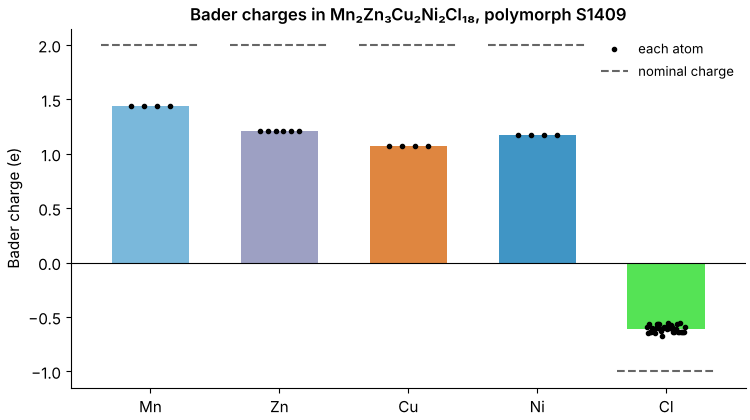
The Bader charge of each atom (dots) and each element's mean (bars), with the assumed nominal charges (dashed).

Neighbours are pairs with no third atom in the sphere that they span, and within 1.2 times either atom's nearest distance, with each distance scaled by the two covalent radii. A contact with under a fifth of the density of the densest one between the same elements is left out, as is one whose line dips twice. Along each pair's straight line the density of all electrons was interpolated, and its least value found. That lies close to the bond critical point of an unbent bond. It is low where closed shells touch, and higher where electrons are shared. Its place divides the distance into two radii.

| Pair | Distance (Å) | In the cell | Least density (e/Å³) | First radius (Å) | Second radius (Å) |
| --- | --- | --- | --- | --- | --- |
| Cu1–Cl28 | 2.274 | 1 | 0.485 | 1.00 | 1.27 |
| Cu1–Cl27 | 2.275 | 1 | 0.483 | 1.00 | 1.27 |
| Cu4–Cl20 | 2.279 | 1 | 0.482 | 1.00 | 1.28 |
| Cu3–Cl11 | 2.284 | 1 | 0.476 | 1.00 | 1.28 |
| Cu4–Cl19 | 2.285 | 1 | 0.472 | 1.01 | 1.28 |
| Cu3–Cl12 | 2.291 | 1 | 0.467 | 1.01 | 1.28 |
| Cu2–Cl22 | 2.300 | 1 | 0.457 | 1.01 | 1.29 |
| Cu2–Cl1 | 2.303 | 1 | 0.452 | 1.01 | 1.29 |
| Cu4–Cl31 | 2.337 | 1 | 0.424 | 1.03 | 1.31 |
| Cu3–Cl23 | 2.343 | 1 | 0.418 | 1.03 | 1.31 |
| Cu3–Cl36 | 2.346 | 1 | 0.414 | 1.03 | 1.31 |
| Cu2–Cl10 | 2.348 | 1 | 0.414 | 1.03 | 1.31 |
| Cu2–Cl13 | 2.351 | 1 | 0.410 | 1.03 | 1.32 |
| Cu4–Cl8 | 2.352 | 1 | 0.408 | 1.03 | 1.32 |
| Cu1–Cl3 | 2.360 | 1 | 0.404 | 1.04 | 1.32 |
| Cu1–Cl16 | 2.374 | 1 | 0.392 | 1.04 | 1.33 |
| Cu2–Cl21 | 2.660 | 1 | 0.220 | 1.20 | 1.46 |
| Cu4–Cl12 | 2.705 | 1 | 0.200 | 1.22 | 1.49 |
| Cu3–Cl28 | 2.713 | 1 | 0.197 | 1.22 | 1.49 |
| Cu2–Cl2 | 2.715 | 1 | 0.197 | 1.22 | 1.49 |
| Cu1–Cl20 | 2.717 | 1 | 0.196 | 1.22 | 1.49 |
| Cu3–Cl19 | 2.719 | 1 | 0.194 | 1.22 | 1.50 |
| Cu1–Cl11 | 2.721 | 1 | 0.194 | 1.22 | 1.50 |
| Cu4–Cl27 | 2.734 | 1 | 0.189 | 1.23 | 1.50 |
| Ni3–Cl21 | 2.363 | 1 | 0.390 | 1.04 | 1.32 |
| Ni1–Cl20 | 2.366 | 1 | 0.388 | 1.04 | 1.32 |
| Ni2–Cl11 | 2.377 | 1 | 0.379 | 1.05 | 1.33 |
| Ni4–Cl14 | 2.388 | 1 | 0.366 | 1.05 | 1.34 |
| Ni3–Cl6 | 2.392 | 1 | 0.363 | 1.05 | 1.34 |
| Ni4–Cl29 | 2.393 | 1 | 0.362 | 1.05 | 1.34 |
| Ni1–Cl7 | 2.397 | 1 | 0.360 | 1.05 | 1.34 |
| Ni1–Cl31 | 2.399 | 1 | 0.358 | 1.06 | 1.34 |
| Ni3–Cl18 | 2.400 | 1 | 0.358 | 1.06 | 1.34 |
| Ni2–Cl24 | 2.402 | 1 | 0.357 | 1.06 | 1.35 |
| Ni1–Cl32 | 2.404 | 1 | 0.353 | 1.06 | 1.35 |
| Ni4–Cl17 | 2.405 | 1 | 0.354 | 1.06 | 1.35 |
| Ni4–Cl18 | 2.407 | 1 | 0.353 | 1.06 | 1.35 |
| Ni2–Cl35 | 2.408 | 1 | 0.350 | 1.06 | 1.35 |
| Ni2–Cl36 | 2.411 | 1 | 0.348 | 1.06 | 1.35 |
| Ni4–Cl26 | 2.412 | 1 | 0.347 | 1.06 | 1.35 |
| Ni3–Cl9 | 2.414 | 1 | 0.346 | 1.06 | 1.35 |
| Ni2–Cl7 | 2.415 | 1 | 0.345 | 1.06 | 1.35 |
| Ni2–Cl16 | 2.426 | 1 | 0.335 | 1.07 | 1.36 |
| Ni1–Cl24 | 2.429 | 1 | 0.335 | 1.07 | 1.36 |
| Ni3–Cl17 | 2.430 | 1 | 0.334 | 1.07 | 1.36 |
| Ni1–Cl3 | 2.434 | 1 | 0.330 | 1.07 | 1.36 |
| Ni4–Cl25 | 2.438 | 1 | 0.327 | 1.07 | 1.37 |
| Ni3–Cl10 | 2.445 | 1 | 0.322 | 1.08 | 1.37 |
| Zn5–Cl21 | 2.357 | 1 | 0.421 | 1.06 | 1.30 |
| Zn4–Cl2 | 2.374 | 1 | 0.405 | 1.07 | 1.31 |
| Zn3–Cl28 | 2.388 | 1 | 0.393 | 1.07 | 1.31 |
| Zn6–Cl12 | 2.399 | 1 | 0.385 | 1.08 | 1.32 |
| Zn1–Cl34 | 2.422 | 1 | 0.364 | 1.09 | 1.33 |
| Zn3–Cl4 | 2.433 | 1 | 0.356 | 1.09 | 1.34 |
| Zn5–Cl30 | 2.435 | 1 | 0.354 | 1.10 | 1.34 |
| Zn2–Cl9 | 2.436 | 1 | 0.355 | 1.10 | 1.34 |
| Zn4–Cl14 | 2.438 | 1 | 0.352 | 1.10 | 1.34 |
| Zn3–Cl15 | 2.445 | 1 | 0.346 | 1.10 | 1.34 |
| Zn4–Cl17 | 2.446 | 1 | 0.348 | 1.10 | 1.35 |
| Zn6–Cl24 | 2.447 | 1 | 0.347 | 1.10 | 1.35 |
| Zn2–Cl5 | 2.448 | 1 | 0.345 | 1.10 | 1.35 |
| Zn2–Cl30 | 2.448 | 1 | 0.344 | 1.10 | 1.35 |
| Zn2–Cl6 | 2.448 | 1 | 0.345 | 1.10 | 1.35 |
| Zn1–Cl1 | 2.449 | 1 | 0.344 | 1.10 | 1.35 |
| Zn5–Cl33 | 2.449 | 1 | 0.343 | 1.10 | 1.35 |
| Zn1–Cl25 | 2.454 | 1 | 0.341 | 1.10 | 1.35 |
| Zn2–Cl33 | 2.459 | 1 | 0.337 | 1.11 | 1.35 |
| Zn4–Cl5 | 2.459 | 1 | 0.337 | 1.11 | 1.35 |
| Zn6–Cl35 | 2.461 | 1 | 0.337 | 1.11 | 1.35 |
| Zn3–Cl3 | 2.468 | 1 | 0.331 | 1.11 | 1.36 |
| Zn5–Cl18 | 2.471 | 1 | 0.330 | 1.11 | 1.36 |
| Zn5–Cl29 | 2.471 | 1 | 0.327 | 1.11 | 1.36 |
| Zn1–Cl10 | 2.472 | 1 | 0.329 | 1.11 | 1.36 |
| Zn4–Cl6 | 2.473 | 1 | 0.326 | 1.11 | 1.36 |
| Zn1–Cl9 | 2.474 | 1 | 0.327 | 1.11 | 1.36 |
| Zn6–Cl4 | 2.482 | 1 | 0.320 | 1.12 | 1.37 |
| Zn1–Cl26 | 2.483 | 1 | 0.321 | 1.12 | 1.37 |
| Zn2–Cl34 | 2.487 | 1 | 0.317 | 1.12 | 1.37 |
| Zn6–Cl23 | 2.487 | 1 | 0.318 | 1.12 | 1.37 |
| Zn3–Cl32 | 2.488 | 1 | 0.316 | 1.12 | 1.37 |
| Zn6–Cl31 | 2.505 | 1 | 0.306 | 1.13 | 1.38 |
| Zn3–Cl23 | 2.531 | 1 | 0.289 | 1.14 | 1.39 |
| Zn4–Cl13 | 2.556 | 1 | 0.274 | 1.15 | 1.41 |
| Zn5–Cl22 | 2.579 | 1 | 0.260 | 1.16 | 1.42 |
| Mn1–Cl2 | 2.441 | 1 | 0.364 | 1.10 | 1.34 |
| Mn4–Cl27 | 2.466 | 1 | 0.346 | 1.11 | 1.36 |
| Mn2–Cl19 | 2.471 | 1 | 0.342 | 1.11 | 1.36 |
| Mn1–Cl26 | 2.498 | 1 | 0.322 | 1.12 | 1.37 |
| Mn1–Cl29 | 2.498 | 1 | 0.322 | 1.12 | 1.37 |
| Mn2–Cl7 | 2.500 | 1 | 0.321 | 1.12 | 1.38 |
| Mn3–Cl13 | 2.500 | 1 | 0.321 | 1.12 | 1.38 |
| Mn3–Cl25 | 2.505 | 1 | 0.318 | 1.13 | 1.38 |
| Mn4–Cl15 | 2.505 | 1 | 0.316 | 1.13 | 1.38 |
| Mn3–Cl22 | 2.509 | 1 | 0.315 | 1.13 | 1.38 |
| Mn4–Cl16 | 2.511 | 1 | 0.314 | 1.13 | 1.38 |
| Mn3–Cl34 | 2.513 | 1 | 0.312 | 1.13 | 1.38 |
| Mn1–Cl5 | 2.516 | 1 | 0.310 | 1.13 | 1.38 |
| Mn2–Cl32 | 2.519 | 1 | 0.309 | 1.13 | 1.39 |
| Mn4–Cl4 | 2.522 | 1 | 0.306 | 1.13 | 1.39 |
| Mn4–Cl35 | 2.523 | 1 | 0.305 | 1.14 | 1.39 |
| Mn3–Cl33 | 2.530 | 1 | 0.301 | 1.14 | 1.39 |
| Mn3–Cl14 | 2.532 | 1 | 0.300 | 1.14 | 1.39 |
| Mn2–Cl15 | 2.535 | 1 | 0.297 | 1.14 | 1.39 |
| Mn2–Cl8 | 2.536 | 1 | 0.297 | 1.14 | 1.39 |
| Mn1–Cl30 | 2.542 | 1 | 0.293 | 1.14 | 1.40 |
| Mn2–Cl36 | 2.544 | 1 | 0.293 | 1.14 | 1.40 |
| Mn4–Cl8 | 2.564 | 1 | 0.281 | 1.15 | 1.41 |
| Mn1–Cl1 | 2.599 | 1 | 0.260 | 1.17 | 1.43 |

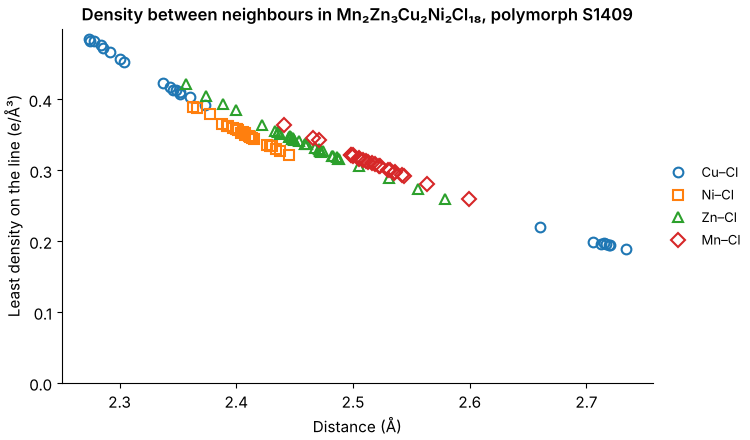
The least electron density on the straight line between each pair of neighbours, against their distance.

This is the density in e/Å³ along the densest contact of each pair of elements, against the share of the way from the first atom to the second.

| Share | Cu–Cl, 2.27 Å | Ni–Cl, 2.36 Å | Zn–Cl, 2.36 Å | Mn–Cl, 2.44 Å |
| --- | --- | --- | --- | --- |
| 0.15 | 26.1 | 21.5 | 28.1 | 17 |
| 0.20 | 10.4 | 8.64 | 10.2 | 8.31 |
| 0.25 | 3.91 | 3.2 | 3.61 | 3.51 |
| 0.30 | 1.6 | 1.28 | 1.45 | 1.49 |
| 0.35 | 0.799 | 0.629 | 0.719 | 0.706 |
| 0.40 | 0.535 | 0.423 | 0.474 | 0.429 |
| 0.45 | 0.486 | 0.393 | 0.421 | 0.364 |
| 0.50 | 0.549 | 0.455 | 0.469 | 0.406 |
| 0.55 | 0.692 | 0.591 | 0.599 | 0.525 |
| 0.60 | 0.916 | 0.807 | 0.812 | 0.729 |
| 0.65 | 1.23 | 1.12 | 1.12 | 1.03 |
| 0.70 | 1.61 | 1.52 | 1.52 | 1.43 |
| 0.75 | 1.99 | 1.93 | 1.92 | 1.86 |
| 0.80 | 2.72 | 2.52 | 2.52 | 2.38 |
| 0.85 | 8.28 | 6.89 | 6.97 | 5.92 |

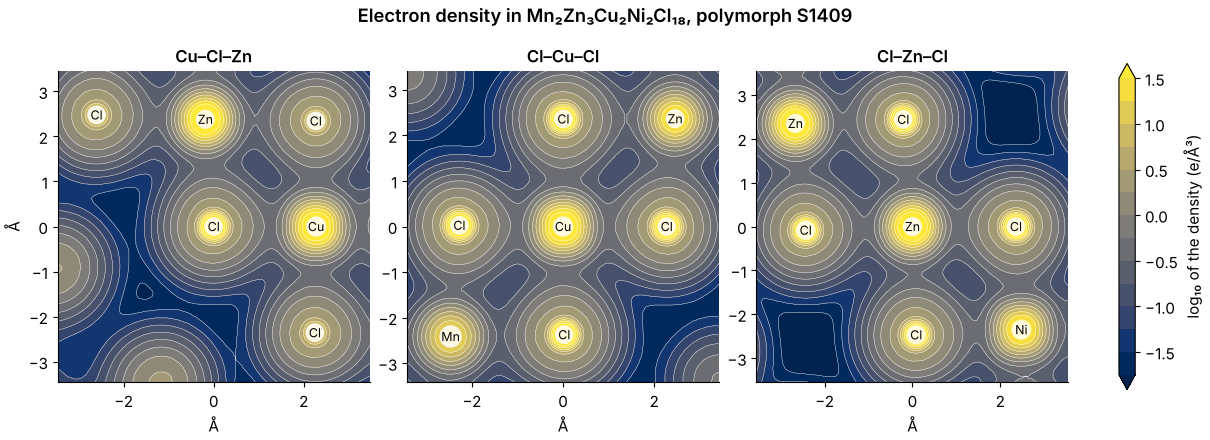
The density of all electrons in planes through Cu–Cl–Zn, Cl–Cu–Cl and Cl–Zn–Cl, with contours a quarter of a decade apart. Atoms within 0.35 Å of a plane are labelled.

The electron localisation function, ELF, is near 1 where electrons pair, 0.5 in a uniform gas, and near 0 between closed shells. It was found from the smooth valence orbitals, as the mean of the two spins', on a grid of 64×64×80 points, so it is only qualitative near a nucleus, and means nothing inside the cores. These are its values along the same lines.

| Share | Cu–Cl | Ni–Cl | Zn–Cl | Mn–Cl |
| --- | --- | --- | --- | --- |
| 0.25 | 0.31 | 0.26 | 0.09 | 0.64 |
| 0.30 | 0.18 | 0.15 | 0.15 | 0.40 |
| 0.35 | 0.11 | 0.09 | 0.17 | 0.18 |
| 0.40 | 0.11 | 0.08 | 0.16 | 0.11 |
| 0.45 | 0.26 | 0.22 | 0.23 | 0.22 |
| 0.50 | 0.52 | 0.50 | 0.47 | 0.46 |
| 0.55 | 0.75 | 0.73 | 0.72 | 0.68 |
| 0.60 | 0.84 | 0.84 | 0.83 | 0.82 |
| 0.65 | 0.87 | 0.88 | 0.87 | 0.87 |
| 0.70 | 0.86 | 0.87 | 0.87 | 0.87 |
| 0.75 | 0.81 | 0.84 | 0.83 | 0.84 |

| Pair | Mean ELF where the density is least |
| --- | --- |
| Cu–Cl | 0.16 |
| Ni–Cl | 0.16 |
| Zn–Cl | 0.19 |
| Mn–Cl | 0.21 |

Its maxima above 0.6 that lie over 0.45 Å from every nucleus mark bonding pairs, lone pairs, or the closed outer shell of an anion or a cation. One this close to a heavy atom can lie inside its core. In a void with almost no density the function is unreliable. Those over 0.5 Å beyond the nearest atom's covalent radius aren't listed. This is the highest beside each site.

| Nearest site | ELF | Fractional position | Distance (Å) | Next nearest | Its distance (Å) |
| --- | --- | --- | --- | --- | --- |
| Cl3 | 0.91 | 0.250 0.531 0.825 | 0.77 | Cu1 | 2.79 |
| Cl10 | 0.91 | 0.672 0.297 0.325 | 0.74 | Cu2 | 2.79 |
| Cl31 | 0.91 | 0.250 0.844 0.825 | 0.76 | Cu4 | 2.78 |
| Cl16 | 0.91 | 0.750 0.125 0.175 | 0.77 | Cu1 | 2.82 |
| Cl17 | 0.91 | 0.000 0.688 0.675 | 0.75 | Zn4 | 2.85 |
| Cl1 | 0.91 | 0.656 0.328 0.675 | 0.77 | Cu2 | 2.68 |
| Cl36 | 0.91 | 0.750 0.828 0.175 | 0.74 | Cu3 | 2.79 |
| Cl11 | 0.91 | 0.578 0.156 0.812 | 0.79 | Cu3 | 2.77 |
| Cl20 | 0.91 | 0.422 0.516 0.188 | 0.82 | Cu4 | 2.74 |
| Cl24 | 0.91 | 0.078 0.812 0.175 | 0.71 | Ni2 | 2.79 |
| Cl6 | 0.91 | 0.000 0.984 0.312 | 0.80 | Ni3 | 2.91 |
| Cl14 | 0.91 | 0.000 0.656 0.312 | 0.79 | Ni4 | 2.87 |
| Cl18 | 0.91 | 0.688 0.969 0.325 | 0.72 | Ni3 | 2.83 |
| Cl22 | 0.91 | 0.375 0.312 0.325 | 0.74 | Cu2 | 2.65 |
| Cl23 | 0.91 | 0.266 0.188 0.825 | 0.74 | Cu3 | 2.70 |
| Cl7 | 0.91 | 0.922 0.859 0.812 | 0.83 | Ni1 | 2.90 |
| Cl26 | 0.91 | 0.688 0.641 0.312 | 0.78 | Ni4 | 2.91 |
| Cl28 | 0.91 | 0.438 0.172 0.188 | 0.79 | Cu1 | 2.73 |
| Cl35 | 0.91 | 0.922 0.172 0.812 | 0.80 | Ni2 | 2.93 |
| Cl21 | 0.91 | 0.672 0.984 0.688 | 0.76 | Zn5 | 2.74 |
| Cl32 | 0.91 | 0.109 0.469 0.188 | 0.78 | Ni1 | 2.91 |
| Cl12 | 0.91 | 0.438 0.844 0.188 | 0.81 | Cu3 | 2.73 |
| Cl13 | 0.91 | 0.344 0.375 0.675 | 0.74 | Cu2 | 2.74 |
| Cl9 | 0.91 | 0.984 0.016 0.688 | 0.84 | Cl7 | 2.89 |
| Cl33 | 0.91 | 0.328 0.016 0.688 | 0.78 | Zn5 | 2.89 |
| Cl29 | 0.91 | 0.672 0.672 0.688 | 0.81 | Ni4 | 2.88 |
| Cl25 | 0.91 | 0.969 0.375 0.688 | 0.82 | Ni4 | 2.91 |
| Cl4 | 0.91 | 0.094 0.141 0.188 | 0.78 | Zn3 | 2.95 |
| Cl27 | 0.91 | 0.562 0.484 0.812 | 0.77 | Cu1 | 2.67 |
| Cl30 | 0.91 | 0.344 0.000 0.312 | 0.81 | Zn5 | 2.94 |
| Cl19 | 0.91 | 0.562 0.828 0.812 | 0.76 | Cu4 | 2.75 |
| Cl34 | 0.91 | 0.000 0.312 0.312 | 0.78 | Zn1 | 2.87 |
| Cl15 | 0.91 | 0.922 0.516 0.812 | 0.78 | Zn3 | 2.94 |
| Cl8 | 0.91 | 0.734 0.469 0.175 | 0.72 | Cu4 | 2.72 |
| Cl5 | 0.91 | 0.312 0.703 0.688 | 0.82 | Zn2 | 2.94 |
| Cl2 | 0.91 | 0.328 0.672 0.300 | 0.82 | Cl24 | 2.89 |
| Mn3 | 0.72 | 0.141 0.328 0.475 | 0.47 | Cl34 | 2.05 |
| Mn2 | 0.72 | 0.812 0.703 0.012 | 0.45 | Cl36 | 2.09 |
| Mn4 | 0.72 | 0.844 0.359 0.962 | 0.47 | Cl15 | 2.06 |
| Mn1 | 0.72 | 0.469 0.719 0.462 | 0.46 | Cl30 | 2.11 |

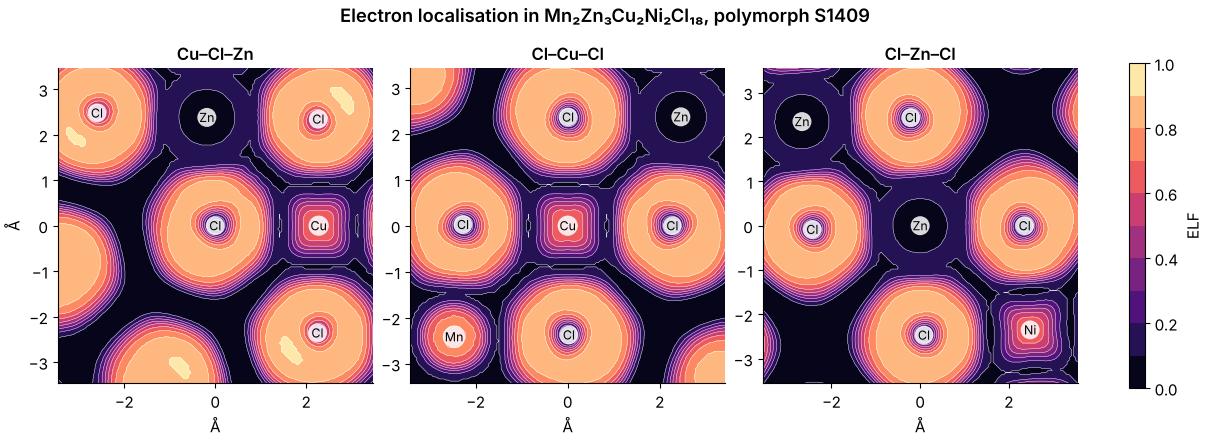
The electron localisation function of the valence electrons in planes through Cu–Cl–Zn, Cl–Cu–Cl and Cl–Zn–Cl. Atoms within 0.35 Å of a plane are labelled, and values inside their cores mean nothing. Any specks or ragged edges where the density is low are numerical noise.

VASP averages an electron's electrostatic energy in the smooth density over a small sphere round each nucleus. Between atoms of one element, a lower energy tends to bind the core electrons more tightly. It isn't a core level, which also feels exchange and correlation, and the true shape of the atom's own shells inside its sphere. So calculated core levels can split by more or less. These are VASP's values in eV, with the atoms in order of atomic number.

```
 average (electrostatic) potential at core
       1-150.6581       2-150.1377       3-150.5617       4-150.4415       5-150.3695
       6-150.4269       7-150.4342       8-150.5176       9-150.4485      10-150.6400
      11-150.3340      12-150.3617      13-150.5175      14-150.4309      15-150.4158
      16-150.5592      17-150.4334      18-150.4066      19-150.2715      20-150.3372
      21-150.1828      22-150.5611      23-150.5297      24-150.4802      25-150.4712
      26-150.4190      27-150.3098      28-150.3926      29-150.3970      30-150.4305
      31-150.5909      32-150.3819      33-150.4127      34-150.4684      35-150.4323
      36-150.5869      37 -95.4469      38 -95.4699      39 -95.5099      40 -95.4723
      41 -91.0803      42 -91.1061      43 -91.0757      44 -91.1052      45 -99.9873
      46-100.1117      47 -99.9849      48 -99.9714      49 -70.4733      50 -70.4016
      51 -70.4052      52 -70.3561      53 -70.3678      54 -70.4230
```

| Site | Energy at the core (eV) | Below the element's mean (eV) | Madelung potential of the Bader charges (V) | Of the nominal charges (V) |
| --- | --- | --- | --- | --- |
| Mn1 | -95.447 | -0.03 | -10.45 | -14.97 |
| Mn2 | -95.470 | 0.00 | -10.47 | -15.04 |
| Mn3 | -95.510 | +0.04 | -10.44 | -15.04 |
| Mn4 | -95.472 | 0.00 | -10.45 | -15.04 |
| Zn1 | -70.473 | +0.07 | -9.36 | -15.60 |
| Zn2 | -70.402 | 0.00 | -9.37 | -15.54 |
| Zn3 | -70.405 | 0.00 | -9.45 | -15.62 |
| Zn4 | -70.356 | -0.05 | -9.42 | -15.58 |
| Zn5 | -70.368 | -0.04 | -9.44 | -15.60 |
| Zn6 | -70.423 | +0.02 | -9.47 | -15.59 |
| Cu1 | -99.987 | -0.03 | -8.89 | -15.92 |
| Cu2 | -100.112 | +0.10 | -8.78 | -15.93 |
| Cu3 | -99.985 | -0.03 | -8.84 | -15.86 |
| Cu4 | -99.971 | -0.04 | -8.81 | -15.84 |
| Ni1 | -91.080 | -0.01 | -9.66 | -16.27 |
| Ni2 | -91.106 | +0.01 | -9.59 | -16.23 |
| Ni3 | -91.076 | -0.02 | -9.66 | -16.21 |
| Ni4 | -91.105 | +0.01 | -9.52 | -16.14 |
| Cl1 | -150.658 | +0.22 | +6.47 | +10.73 |
| Cl2 | -150.138 | -0.30 | +6.71 | +10.35 |
| Cl3 | -150.562 | +0.12 | +5.88 | +10.72 |
| Cl4 | -150.441 | 0.00 | +6.92 | +10.53 |
| Cl5 | -150.369 | -0.07 | +6.79 | +10.46 |
| Cl6 | -150.427 | -0.01 | +6.33 | +10.64 |
| Cl7 | -150.434 | 0.00 | +6.66 | +10.48 |
| Cl8 | -150.518 | +0.08 | +7.06 | +10.69 |
| Cl9 | -150.448 | +0.01 | +6.23 | +10.51 |
| Cl10 | -150.640 | +0.20 | +5.97 | +10.78 |
| Cl11 | -150.334 | -0.10 | +5.63 | +10.56 |
| Cl12 | -150.362 | -0.08 | +5.80 | +10.70 |
| Cl13 | -150.518 | +0.08 | +6.58 | +10.64 |
| Cl14 | -150.431 | -0.01 | +6.78 | +10.54 |
| Cl15 | -150.416 | -0.02 | +7.38 | +10.41 |
| Cl16 | -150.559 | +0.12 | +6.43 | +10.69 |
| Cl17 | -150.433 | 0.00 | +6.18 | +10.59 |
| Cl18 | -150.407 | -0.03 | +6.12 | +10.52 |
| Cl19 | -150.272 | -0.17 | +6.32 | +10.56 |
| Cl20 | -150.337 | -0.10 | +5.58 | +10.58 |
| Cl21 | -150.183 | -0.25 | +5.99 | +10.40 |
| Cl22 | -150.561 | +0.12 | +6.46 | +10.62 |
| Cl23 | -150.530 | +0.09 | +6.06 | +10.76 |
| Cl24 | -150.480 | +0.04 | +6.23 | +10.63 |
| Cl25 | -150.471 | +0.03 | +6.89 | +10.52 |
| Cl26 | -150.419 | -0.02 | +6.88 | +10.56 |
| Cl27 | -150.310 | -0.13 | +6.26 | +10.43 |
| Cl28 | -150.393 | -0.04 | +5.60 | +10.51 |
| Cl29 | -150.397 | -0.04 | +6.86 | +10.60 |
| Cl30 | -150.430 | -0.01 | +6.91 | +10.61 |
| Cl31 | -150.591 | +0.15 | +5.82 | +10.75 |
| Cl32 | -150.382 | -0.06 | +6.84 | +10.43 |
| Cl33 | -150.413 | -0.02 | +6.90 | +10.56 |
| Cl34 | -150.468 | +0.03 | +6.93 | +10.51 |
| Cl35 | -150.432 | -0.01 | +6.74 | +10.43 |
| Cl36 | -150.587 | +0.15 | +6.36 | +10.68 |

The Madelung potentials are Ewald sums over point charges at the other nuclei. A higher one binds electrons more tightly, but it leaves out the atom's own charge and the shapes of its neighbours, so it need not follow small shifts. Their energy, E = ½ Σ qV, is -3.27 eV per atom with the Bader charges and -8.75 with the nominal ones.

## Thermal expansion and heat capacity of polymorph S1409

The phonons here are calculated in the learned interatomic potential that was used for the structure search.

A harmonic crystal doesn't expand. A real one does because its frequencies change with strain, so that straining it can lower the phonons' free energy at the cost of some elastic energy. Two routes are taken. The first expands to first order about the static structure, which gives every direction. The second finds the least of the free energy over several volumes, which also gives the bulk modulus against temperature, but it keeps the static shape of the cell at each volume. Neither includes the change of frequency that the phonons' own amplitudes bring.

### Polymorph S1409

The structure (P1, 54 atoms) was taken from DFT and relaxed again in the learned potential, since phonons need a structure at rest in the forces that are used. Its volume went from 20.989 to 20.984 Å³ per atom, a change of 0.0%, and the furthest that an atom moved within the cell was 0.017 Å. The conventional cell is then a = 10.492, b = 10.737 and c = 12.299 Å, with α = 72.1°, β = 89.9° and γ = 60.8°.

The force constants come from moving each of the 54 atoms of the primitive cell by ±0.02 Å along three axes, in a supercell of 270 atoms whose shortest repeat is 18.3 Å. On a mesh of 8×8×6 wave vectors, which avoids Γ, the frequencies reach 9.57 THz and average 5.33 THz. The lowest is 0.15 THz, so none is imaginary.

The mesh's modes are spread as follows, per atom of the crystal. Each mode is divided among the elements by their shares of its kinetic energy.

| Frequency (THz) | All | Cl | Mn | Ni | Cu | Zn |
| --- | --- | --- | --- | --- | --- | --- |
| 0.00 to 0.32 | 0.0011 | 0.0006 | 0.0001 | 0.0001 | 0.0001 | 0.0002 |
| 0.32 to 0.64 | 0.0067 | 0.0035 | 0.0007 | 0.0006 | 0.0007 | 0.0012 |
| 0.64 to 0.96 | 0.0197 | 0.0102 | 0.0020 | 0.0018 | 0.0021 | 0.0036 |
| 0.96 to 1.28 | 0.0342 | 0.0173 | 0.0036 | 0.0030 | 0.0036 | 0.0067 |
| 1.28 to 1.59 | 0.0701 | 0.0331 | 0.0081 | 0.0051 | 0.0070 | 0.0168 |
| 1.59 to 1.91 | 0.0985 | 0.0367 | 0.0148 | 0.0044 | 0.0079 | 0.0346 |
| 1.91 to 2.23 | 0.0913 | 0.0292 | 0.0146 | 0.0049 | 0.0155 | 0.0271 |
| 2.23 to 2.55 | 0.0985 | 0.0301 | 0.0113 | 0.0075 | 0.0276 | 0.0220 |
| 2.55 to 2.87 | 0.0956 | 0.0338 | 0.0105 | 0.0135 | 0.0168 | 0.0210 |
| 2.87 to 3.19 | 0.1223 | 0.0435 | 0.0118 | 0.0196 | 0.0207 | 0.0268 |
| 3.19 to 3.51 | 0.0827 | 0.0333 | 0.0101 | 0.0075 | 0.0119 | 0.0199 |
| 3.51 to 3.83 | 0.1069 | 0.0607 | 0.0104 | 0.0076 | 0.0089 | 0.0194 |
| 3.83 to 4.15 | 0.1235 | 0.0797 | 0.0114 | 0.0070 | 0.0062 | 0.0191 |
| 4.15 to 4.47 | 0.1487 | 0.1067 | 0.0099 | 0.0102 | 0.0069 | 0.0150 |
| 4.47 to 4.78 | 0.1559 | 0.1182 | 0.0098 | 0.0098 | 0.0064 | 0.0117 |
| 4.78 to 5.10 | 0.1243 | 0.0996 | 0.0042 | 0.0097 | 0.0042 | 0.0066 |
| 5.10 to 5.42 | 0.1385 | 0.1178 | 0.0036 | 0.0070 | 0.0035 | 0.0067 |
| 5.42 to 5.74 | 0.1327 | 0.1146 | 0.0035 | 0.0049 | 0.0021 | 0.0075 |
| 5.74 to 6.06 | 0.1240 | 0.1019 | 0.0043 | 0.0067 | 0.0023 | 0.0088 |
| 6.06 to 6.38 | 0.1096 | 0.0861 | 0.0051 | 0.0091 | 0.0019 | 0.0074 |
| 6.38 to 6.70 | 0.1091 | 0.0820 | 0.0085 | 0.0097 | 0.0025 | 0.0063 |
| 6.70 to 7.02 | 0.1045 | 0.0785 | 0.0071 | 0.0092 | 0.0024 | 0.0073 |
| 7.02 to 7.34 | 0.1233 | 0.0945 | 0.0078 | 0.0103 | 0.0024 | 0.0082 |
| 7.34 to 7.66 | 0.2143 | 0.1857 | 0.0086 | 0.0103 | 0.0036 | 0.0060 |
| 7.66 to 7.97 | 0.2023 | 0.1707 | 0.0093 | 0.0119 | 0.0045 | 0.0059 |
| 7.97 to 8.29 | 0.1527 | 0.1118 | 0.0107 | 0.0146 | 0.0076 | 0.0080 |
| 8.29 to 8.61 | 0.0997 | 0.0606 | 0.0117 | 0.0114 | 0.0098 | 0.0062 |
| 8.61 to 8.93 | 0.0487 | 0.0269 | 0.0074 | 0.0038 | 0.0082 | 0.0024 |
| 8.93 to 9.25 | 0.0053 | 0.0028 | 0.0004 | 0.0002 | 0.0018 | 0.0002 |
| 9.25 to 9.57 | 0.0556 | 0.0298 | 0.0010 | 0.0010 | 0.0231 | 0.0007 |

#### Heat capacity and entropy

With x = hν/kT, a mode adds k·x²eˣ/(eˣ − 1)² to the heat capacity, k[x/(eˣ − 1) − ln(1 − e⁻ˣ)] to the entropy, and hν/2 + kT ln(1 − e⁻ˣ) to the free energy. These are averaged over the mesh, and given per atom. The mean square frequency is 33.33 THz², which corresponds to a Debye temperature of (h/k)·√(5⟨ν²⟩/3) = 358 K.

| T (K) | Free energy (meV) | Energy (meV) | Entropy (k) | Cv (k) | Cv (J/(g K)) |
| --- | --- | --- | --- | --- | --- |
| 0 | 33.07 | 33.07 | 0.0000 | 0.0000 | 0.0000 |
| 30 | 32.97 | 33.33 | 0.1412 | 0.3207 | 0.0606 |
| 40 | 32.80 | 33.70 | 0.2628 | 0.5398 | 0.1020 |
| 50 | 32.51 | 34.27 | 0.4086 | 0.7765 | 0.1467 |
| 75 | 31.18 | 36.57 | 0.8341 | 1.3469 | 0.2544 |
| 100 | 28.90 | 39.98 | 1.2860 | 1.7924 | 0.3385 |
| 125 | 25.65 | 44.20 | 1.7218 | 2.1059 | 0.3977 |
| 150 | 21.50 | 48.98 | 2.1261 | 2.3220 | 0.4386 |
| 200 | 10.77 | 59.61 | 2.8337 | 2.5807 | 0.4874 |
| 250 | −2.75 | 71.05 | 3.4258 | 2.7188 | 0.5135 |
| 300 | −18.62 | 82.96 | 3.9293 | 2.7996 | 0.5288 |
| 350 | −36.51 | 95.14 | 4.3649 | 2.8503 | 0.5383 |
| 400 | −56.16 | 107.49 | 4.7479 | 2.8842 | 0.5447 |
| 450 | −77.37 | 119.97 | 5.0890 | 2.9078 | 0.5492 |
| 500 | −99.97 | 132.54 | 5.3963 | 2.9250 | 0.5524 |
| 600 | −148.84 | 157.85 | 5.9318 | 2.9475 | 0.5567 |
| 700 | −201.97 | 183.32 | 6.3873 | 2.9613 | 0.5593 |
| 800 | −258.76 | 208.88 | 6.7833 | 2.9703 | 0.5610 |
| 900 | −318.75 | 234.50 | 7.1336 | 2.9765 | 0.5622 |
| 1000 | −381.60 | 260.17 | 7.4474 | 2.9809 | 0.5630 |

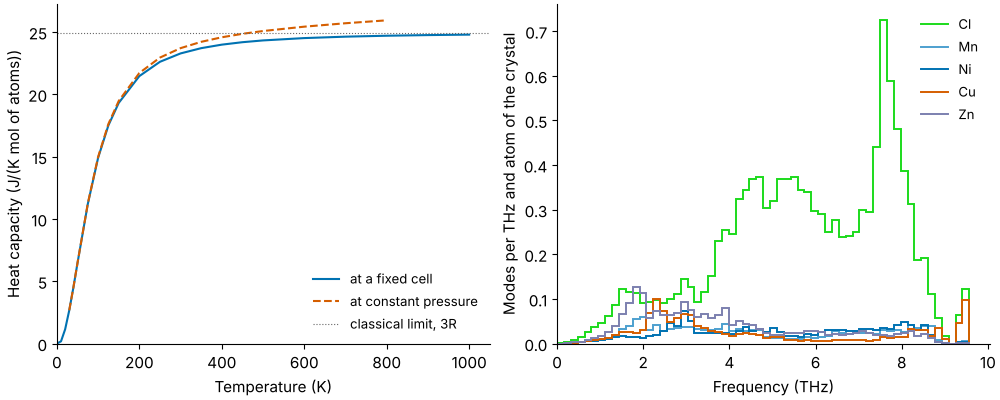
The lattice's heat capacity in S1409 (left), and the density of the phonons from which it comes, divided among the elements by their shares of each mode's kinetic energy (right). The curve at constant pressure ends before the strain from warming passes 1.7% in the mean or 3% in one direction.

#### Stiffness

The cell was strained by ±0.6% in each of the six Voigt directions, with shears as engineering strains, and its atoms were relaxed each time. x, y and z are the Cartesian axes in which the conventional cell's unit vectors are a = (1.000, 0.000, 0.000), b = (0.487, 0.873, 0.000), c = (0.001, 0.351, 0.936). Stresses are in GPa, and positive in tension.

| Strain | xx | yy | zz | yz | xz | xy | Energy (meV/atom) | Largest shift (Å) |
| --- | --- | --- | --- | --- | --- | --- | --- | --- |
| +xx | 0.552 | 0.154 | 0.056 | −0.009 | 0.000 | −0.002 | 0.218 | 0.007 |
| −xx | −0.575 | −0.155 | −0.059 | 0.010 | 0.000 | 0.002 | 0.224 | 0.007 |
| +yy | 0.151 | 0.411 | 0.050 | 0.007 | 0.001 | −0.002 | 0.163 | 0.008 |
| −yy | −0.158 | −0.433 | −0.053 | −0.008 | −0.001 | 0.002 | 0.169 | 0.007 |
| +zz | 0.054 | 0.048 | 0.148 | −0.002 | 0.000 | 0.000 | 0.059 | 0.009 |
| −zz | −0.061 | −0.055 | −0.165 | 0.003 | 0.001 | 0.000 | 0.064 | 0.009 |
| +yz | −0.010 | 0.007 | −0.004 | 0.033 | 0.000 | 0.000 | 0.013 | 0.008 |
| −yz | 0.009 | −0.008 | 0.000 | −0.034 | 0.000 | 0.000 | 0.013 | 0.008 |
| +xz | 0.000 | 0.000 | −0.002 | 0.001 | 0.035 | −0.010 | 0.014 | 0.008 |
| −xz | 0.000 | −0.001 | −0.001 | 0.001 | −0.035 | 0.010 | 0.014 | 0.008 |
| +xy | −0.003 | −0.005 | 0.000 | 0.000 | −0.010 | 0.156 | 0.061 | 0.004 |
| −xy | 0.002 | 0.000 | 0.000 | 0.000 | 0.010 | −0.156 | 0.061 | 0.003 |

Each column of the stiffness is the difference between two such stresses over 0.012. So C₁₁ = (0.552 − (−0.575))/0.012 = 93.9 GPa. Making the matrix symmetric and giving it the relaxed structure's symmetry changes no entry by more than 0.1 GPa.

| C (GPa) | xx | yy | zz | yz | xz | xy |
| --- | --- | --- | --- | --- | --- | --- |
| xx | 93.9 | 25.7 | 9.6 | −1.6 | −0.1 | −0.4 |
| yy | 25.7 | 70.3 | 8.6 | 1.3 | 0.1 | −0.4 |
| zz | 9.6 | 8.6 | 26.1 | −0.4 | −0.1 | 0.0 |
| yz | −1.6 | 1.3 | −0.4 | 5.6 | 0.0 | −0.1 |
| xz | −0.1 | 0.1 | −0.1 | 0.0 | 5.8 | −1.6 |
| xy | −0.4 | −0.4 | 0.0 | −0.1 | −1.6 | 26.0 |

Its least eigenvalue is 5.5 GPa, so it resists every strain. Its inverse is the compliance S, and one over the sum of S's upper left nine entries is the static bulk modulus under even pressure, 21.3 GPa.

#### Grüneisen parameters

The force constants were calculated again in each of the twelve strained cells. A mode with eigenvector e and angular frequency ω then has γᵢ = −⟨e|∂D/∂εᵢ|e⟩/(2ω²) = −∂ln ω/∂εᵢ, where D is the dynamical matrix, and its volume parameter is the mean of γ along x, y and z. The optical modes at Γ are these. Modes within 0.005 THz share their mean. No separate long-range electric term is added to the phonons, so the splitting of longitudinal from transverse optical modes is missing at Γ and rough near it.

| Mode | THz | Mostly | γ xx | γ yy | γ zz | γ volume |
| --- | --- | --- | --- | --- | --- | --- |
| 4 | 0.71 | Cl 51% | 2.44 | 2.59 | 9.03 | 4.69 |
| 5 | 0.72 | Cl 52% | 2.19 | 1.97 | 8.90 | 4.36 |
| 6 | 1.56 | Cl 49% | 3.20 | 3.01 | 8.88 | 5.03 |
| 7 | 1.69 | Zn 48% | −0.06 | 1.89 | 1.36 | 1.06 |
| 8 | 1.74 | Zn 59% | 0.18 | 1.87 | 1.42 | 1.16 |
| 9 | 1.78 | Zn 50% | 0.24 | 1.72 | 1.42 | 1.13 |
| 10 | 1.80 | Zn 60% | 0.87 | 0.80 | 1.28 | 0.98 |
| 11 | 1.82 | Zn 42% | 0.46 | 1.09 | 1.33 | 0.96 |
| 12 | 1.84 | Zn 40% | 0.68 | 1.13 | 1.77 | 1.19 |
| 13 | 1.89 | Mn 48% | 0.63 | 0.95 | 1.72 | 1.10 |
| 14 | 1.93 | Mn 43% | 0.34 | 1.40 | 0.84 | 0.86 |
| 15 | 2.09 | Cu 40% | 0.41 | 1.09 | 1.27 | 0.92 |
| 16 | 2.15 | Cu 41% | 0.51 | 1.06 | 0.94 | 0.84 |
| 17 | 2.21 | Cu 44% | 0.53 | 1.21 | 1.12 | 0.95 |
| 18 | 2.33 | Cu 42% | 0.35 | 1.36 | 0.44 | 0.71 |
| 19 | 2.39 | Cl 37% | 0.76 | 1.21 | 0.46 | 0.81 |
| 20 | 2.41 | Zn 47% | 0.86 | 1.73 | 0.50 | 1.03 |
| 21 | 2.43 | Cl 35% | 0.44 | 1.44 | 0.24 | 0.71 |
| 22 | 2.45 | Cl 37% | 0.88 | 1.19 | 0.42 | 0.83 |
| 23 | 2.48 | Cl 35% | 0.49 | 1.10 | 0.45 | 0.68 |
| 24 | 2.49 | Cl 37% | 0.66 | 1.03 | 0.52 | 0.74 |
| 25 | 2.53 | Cl 37% | 0.63 | 1.26 | 0.64 | 0.84 |
| 26 | 2.55 | Zn 39% | 0.40 | 1.20 | 0.33 | 0.64 |
| 27 | 2.59 | Cl 33% | 0.54 | 1.27 | 0.40 | 0.74 |
| 28 | 2.64 | Cl 39% | 0.41 | 1.30 | 0.44 | 0.72 |
| 29 | 2.68 | Cl 45% | 1.09 | 1.25 | 0.29 | 0.88 |
| 30 | 2.70 | Cl 45% | 1.03 | 1.18 | 0.21 | 0.81 |
| 31 | 2.75 | Cl 42% | 1.21 | 1.32 | 0.62 | 1.05 |
| 32 | 2.77 | Cl 47% | 1.49 | 1.20 | 0.69 | 1.13 |
| 33 | 3.00 | Ni 39% | 0.65 | 0.96 | 0.38 | 0.66 |
| 34 | 3.07 | Cl 31% | 0.34 | 1.75 | 0.32 | 0.80 |
| 35 | 3.30 | Cu 41% | 1.19 | 3.74 | 0.62 | 1.85 |
| 36 | 3.34 | Cl 46% | 0.86 | 3.69 | 0.58 | 1.71 |
| 37 | 3.36 | Cl 42% | 0.89 | 2.94 | 0.57 | 1.46 |
| 38 | 3.47 | Cl 61% | 1.03 | 4.09 | 0.83 | 1.98 |
| 39 | 3.63 | Cl 73% | 0.86 | 2.18 | 0.99 | 1.34 |
| 40 | 3.68 | Cl 73% | 1.02 | 2.30 | 0.60 | 1.31 |
| 41 | 3.71 | Cl 69% | 0.93 | 1.86 | 0.55 | 1.11 |
| 42 | 3.79 | Cl 66% | 1.19 | 2.18 | 0.58 | 1.31 |
| 43 | 3.81 | Cl 60% | 0.64 | 2.31 | 0.55 | 1.17 |
| 44 | 3.84 | Cl 61% | 0.97 | 1.99 | 0.65 | 1.20 |
| 45 | 3.88 | Cl 62% | 1.05 | 1.91 | 0.56 | 1.17 |
| 46 | 3.93 | Cl 50% | 0.99 | 1.34 | 0.62 | 0.98 |
| 47 | 3.93 | Cl 63% | 0.47 | 1.62 | 0.69 | 0.93 |
| 48 | 3.98 | Cl 71% | 1.31 | 1.74 | 0.59 | 1.21 |
| 49 | 4.11 | Cl 66% | 1.10 | 0.86 | 0.42 | 0.80 |
| 50 | 4.11 | Cl 52% | 1.10 | 0.86 | 0.42 | 0.80 |
| 51 | 4.13 | Cl 67% | 1.09 | 1.35 | 0.47 | 0.97 |
| 52 | 4.17 | Cl 66% | 1.10 | 1.01 | 0.55 | 0.89 |
| 53 | 4.17 | Cl 63% | 1.10 | 1.01 | 0.55 | 0.89 |
| 54 | 4.20 | Cl 66% | 1.15 | 0.98 | 0.44 | 0.86 |
| 55 | 4.25 | Cl 69% | 1.29 | 0.89 | 0.43 | 0.87 |
| 56 | 4.26 | Cl 59% | 1.39 | 1.01 | 0.44 | 0.95 |
| 57 | 4.27 | Cl 63% | 1.25 | 1.12 | 0.54 | 0.97 |
| 58 | 4.32 | Cl 72% | 1.13 | 0.70 | 0.46 | 0.76 |
| 59 | 4.37 | Cl 66% | 1.21 | 1.37 | 0.46 | 1.01 |
| 60 | 4.39 | Cl 69% | 1.04 | 1.19 | 0.48 | 0.90 |
| 61 | 4.41 | Cl 61% | 0.79 | 1.05 | 0.57 | 0.80 |
| 62 | 4.45 | Cl 68% | 1.03 | 1.10 | 0.44 | 0.86 |
| 63 | 4.53 | Cl 74% | 1.17 | 0.79 | 0.42 | 0.79 |
| 64 | 4.55 | Cl 60% | 1.02 | 0.55 | 0.42 | 0.66 |
| 65 | 4.57 | Cl 83% | 1.29 | 0.89 | 0.52 | 0.90 |
| 66 | 4.60 | Cl 74% | 0.53 | 1.62 | 0.44 | 0.86 |
| 67 | 4.65 | Cl 76% | 0.53 | 1.71 | 0.75 | 1.00 |
| 68 | 4.68 | Cl 75% | 0.64 | 1.32 | 0.50 | 0.82 |
| 69 | 4.69 | Cl 78% | 0.65 | 1.26 | 0.54 | 0.82 |
| 70 | 4.77 | Cl 81% | 1.21 | 1.29 | 0.46 | 0.99 |
| 71 | 4.84 | Cl 79% | 0.83 | 1.22 | 0.47 | 0.84 |
| 72 | 4.89 | Cl 93% | 1.24 | 0.86 | 0.62 | 0.90 |
| 73 | 4.97 | Cl 76% | 0.87 | 1.05 | 0.47 | 0.79 |
| 74 | 4.98 | Cl 75% | 0.37 | 2.11 | 0.39 | 0.96 |
| 75 | 5.02 | Cl 76% | 0.52 | 1.65 | 0.53 | 0.90 |
| 76 | 5.08 | Cl 76% | 0.36 | 2.48 | 0.38 | 1.07 |
| 77 | 5.24 | Cl 75% | 0.80 | 1.79 | 0.28 | 0.96 |
| 78 | 5.25 | Cl 72% | −0.08 | 2.73 | 0.57 | 1.08 |
| 79 | 5.37 | Cl 83% | 0.54 | 2.62 | 0.36 | 1.17 |
| 80 | 5.41 | Cl 82% | 0.41 | 2.57 | 0.41 | 1.13 |
| 81 | 5.48 | Cl 85% | 1.58 | 1.11 | 0.20 | 0.96 |
| 82 | 5.57 | Cl 84% | 0.69 | 2.16 | 0.31 | 1.06 |
| 83 | 5.62 | Cl 82% | 0.75 | 2.21 | 0.29 | 1.08 |
| 84 | 5.67 | Cl 79% | 0.89 | 1.83 | 0.37 | 1.03 |
| 85 | 5.68 | Cl 80% | 1.99 | 1.65 | 0.28 | 1.31 |
| 86 | 5.74 | Cl 84% | 1.40 | 1.42 | 0.26 | 1.03 |
| 87 | 5.81 | Cl 88% | 2.13 | 0.88 | 0.31 | 1.11 |
| 88 | 5.84 | Cl 79% | 1.31 | 1.79 | 0.40 | 1.16 |
| 89 | 5.88 | Cl 81% | 1.66 | 1.53 | 0.31 | 1.16 |
| 90 | 5.94 | Cl 81% | 1.86 | 1.16 | 0.35 | 1.12 |
| 91 | 5.97 | Cl 80% | 1.06 | 1.69 | 0.37 | 1.04 |
| 92 | 6.03 | Cl 80% | 1.89 | 1.33 | 0.38 | 1.20 |
| 93 | 6.05 | Cl 79% | 1.36 | 1.30 | 0.40 | 1.02 |
| 94 | 6.10 | Cl 81% | 1.35 | 1.11 | 0.32 | 0.93 |
| 95 | 6.13 | Cl 77% | 0.55 | 1.45 | 0.34 | 0.78 |
| 96 | 6.15 | Cl 79% | 0.67 | 1.39 | 0.28 | 0.78 |
| 97 | 6.18 | Cl 78% | 1.55 | 0.80 | 0.40 | 0.92 |
| 98 | 6.24 | Cl 83% | 0.85 | 1.08 | 0.37 | 0.77 |
| 99 | 6.27 | Cl 80% | 1.36 | 1.09 | 0.31 | 0.92 |
| 100 | 6.31 | Cl 77% | 0.74 | 1.66 | 0.30 | 0.90 |
| 101 | 6.35 | Cl 74% | 1.02 | 1.29 | 0.29 | 0.87 |
| 102 | 6.37 | Cl 72% | 1.28 | 1.29 | 0.37 | 0.98 |
| 103 | 6.40 | Cl 80% | 1.10 | 1.35 | 0.31 | 0.92 |
| 104 | 6.44 | Cl 81% | 0.98 | 1.16 | 0.43 | 0.85 |
| 105 | 6.47 | Cl 75% | 1.07 | 1.43 | 0.37 | 0.96 |
| 106 | 6.49 | Cl 75% | 0.98 | 1.66 | 0.37 | 1.00 |
| 107 | 6.54 | Cl 79% | 1.34 | 0.94 | 0.42 | 0.90 |
| 108 | 6.57 | Cl 74% | 1.52 | 1.34 | 0.38 | 1.08 |
| 109 | 6.61 | Cl 86% | 1.14 | 1.17 | 0.31 | 0.87 |
| 110 | 6.67 | Cl 78% | 1.48 | 1.28 | 0.43 | 1.06 |
| 111 | 6.70 | Cl 80% | 1.90 | 0.65 | 0.32 | 0.96 |
| 112 | 6.71 | Cl 81% | 1.34 | 1.07 | 0.44 | 0.95 |
| 113 | 6.77 | Cl 79% | 1.69 | 0.99 | 0.39 | 1.02 |
| 114 | 6.80 | Cl 77% | 1.52 | 0.84 | 0.39 | 0.92 |
| 115 | 6.82 | Cl 72% | 1.45 | 1.02 | 0.42 | 0.96 |
| 116 | 6.84 | Cl 74% | 1.86 | 0.86 | 0.33 | 1.02 |
| 117 | 6.84 | Cl 76% | 1.86 | 0.86 | 0.33 | 1.02 |
| 118 | 6.99 | Cl 79% | 2.05 | 0.45 | 0.40 | 0.97 |
| 119 | 7.00 | Cl 71% | 2.05 | 0.45 | 0.40 | 0.97 |
| 120 | 7.08 | Cl 70% | 1.75 | 0.82 | 0.38 | 0.98 |
| 121 | 7.22 | Cl 74% | 2.00 | 0.34 | 0.32 | 0.89 |
| 122 | 7.32 | Cl 95% | 1.12 | 0.54 | 0.26 | 0.64 |
| 123 | 7.41 | Cl 94% | 1.20 | 0.54 | 0.34 | 0.69 |
| 124 | 7.42 | Cl 83% | 1.51 | 0.51 | 0.31 | 0.78 |
| 125 | 7.46 | Cl 80% | 1.27 | 0.78 | 0.42 | 0.82 |
| 126 | 7.49 | Cl 95% | 1.04 | 0.61 | 0.39 | 0.68 |
| 127 | 7.50 | Cl 90% | 1.18 | 0.60 | 0.37 | 0.72 |
| 128 | 7.53 | Cl 93% | 1.11 | 0.61 | 0.38 | 0.70 |
| 129 | 7.56 | Cl 90% | 1.13 | 0.60 | 0.32 | 0.68 |
| 130 | 7.58 | Cl 93% | 1.01 | 0.53 | 0.36 | 0.63 |
| 131 | 7.60 | Cl 96% | 0.92 | 0.57 | 0.36 | 0.62 |
| 132 | 7.63 | Cl 93% | 1.02 | 0.50 | 0.38 | 0.63 |
| 133 | 7.64 | Cl 90% | 1.09 | 0.50 | 0.46 | 0.69 |
| 134 | 7.65 | Cl 93% | 1.02 | 0.43 | 0.41 | 0.62 |
| 135 | 7.70 | Cl 93% | 0.94 | 0.55 | 0.41 | 0.63 |
| 136 | 7.73 | Cl 81% | 1.23 | 0.65 | 0.40 | 0.76 |
| 137 | 7.75 | Cl 88% | 1.19 | 0.47 | 0.39 | 0.68 |
| 138 | 7.79 | Cl 95% | 1.04 | 0.44 | 0.51 | 0.66 |
| 139 | 7.82 | Cl 85% | 1.40 | 0.27 | 0.34 | 0.67 |
| 140 | 7.86 | Cl 82% | 1.50 | 0.24 | 0.35 | 0.70 |
| 141 | 7.88 | Cl 79% | 1.54 | 0.30 | 0.40 | 0.75 |
| 142 | 7.90 | Cl 81% | 1.15 | 0.29 | 0.26 | 0.57 |
| 143 | 7.97 | Cl 82% | 1.30 | 0.22 | 0.36 | 0.63 |
| 144 | 7.98 | Cl 82% | 1.17 | 0.36 | 0.34 | 0.62 |
| 145 | 8.03 | Cl 92% | 1.02 | 0.35 | 0.36 | 0.58 |
| 146 | 8.04 | Cl 82% | 1.02 | 0.35 | 0.36 | 0.58 |
| 147 | 8.15 | Cl 78% | 1.44 | 0.27 | 0.31 | 0.67 |
| 148 | 8.23 | Cl 65% | 1.68 | 0.26 | 0.24 | 0.72 |
| 149 | 8.24 | Cl 62% | 1.18 | 0.51 | 0.19 | 0.63 |
| 150 | 8.29 | Cl 64% | 1.50 | 0.36 | 0.21 | 0.69 |
| 151 | 8.31 | Cl 60% | 1.42 | 0.49 | 0.14 | 0.69 |
| 152 | 8.34 | Cl 62% | 1.28 | 0.41 | 0.15 | 0.61 |
| 153 | 8.49 | Cl 59% | 1.25 | 0.13 | 0.22 | 0.53 |
| 154 | 8.57 | Cl 57% | 1.36 | 0.17 | 0.34 | 0.62 |
| 155 | 8.57 | Cl 58% | 1.38 | 0.36 | 0.18 | 0.64 |
| 156 | 8.69 | Cl 57% | 1.45 | 0.24 | 0.37 | 0.69 |
| 157 | 8.74 | Cl 57% | 1.34 | 0.26 | 0.35 | 0.65 |
| 158 | 8.83 | Cl 55% | 1.15 | 0.48 | 0.24 | 0.62 |
| 159 | 8.97 | Cl 52% | 1.09 | 0.27 | 0.23 | 0.53 |
| 160 | 9.35 | Cl 55% | 1.05 | 0.04 | 0.29 | 0.46 |
| 161 | 9.49 | Cl 54% | 0.83 | −0.14 | 0.31 | 0.33 |
| 162 | 9.57 | Cl 50% | 0.92 | −0.06 | 0.25 | 0.37 |

Over the whole mesh, with the branches numbered by frequency at each wave vector:

| Branch | Range (THz) | Mean γ | Its standard deviation | Heat capacity at 300 K (k) | Mostly |
| --- | --- | --- | --- | --- | --- |
| 1 | 0.15 to 1.16 | 2.58 | 0.81 | 0.999 | Cl 52% |
| 2 | 0.22 to 1.31 | 1.96 | 0.69 | 0.998 | Cl 51% |
| 3 | 0.35 to 1.46 | 2.26 | 0.66 | 0.997 | Cl 50% |
| 4 | 0.73 to 1.49 | 2.42 | 0.81 | 0.997 | Cl 50% |
| 5 | 0.77 to 1.53 | 2.50 | 0.87 | 0.996 | Cl 49% |
| 6 | 1.17 to 1.59 | 2.58 | 1.17 | 0.995 | Cl 47% |
| 7 | 1.44 to 1.68 | 1.93 | 0.75 | 0.995 | Cl 45% |
| 8 | 1.51 to 1.73 | 1.63 | 0.37 | 0.994 | Cl 42% |
| 9 | 1.56 to 1.82 | 1.37 | 0.23 | 0.994 | Cl 40% |
| 10 | 1.62 to 1.86 | 1.29 | 0.27 | 0.993 | Cl 39% |
| 11 | 1.69 to 1.91 | 1.17 | 0.19 | 0.993 | Zn 41% |
| 12 | 1.73 to 1.94 | 1.08 | 0.21 | 0.993 | Cl 35% |
| 13 | 1.80 to 2.02 | 1.07 | 0.12 | 0.992 | Zn 43% |
| 14 | 1.89 to 2.06 | 0.99 | 0.24 | 0.992 | Zn 33% |
| 15 | 1.93 to 2.16 | 0.98 | 0.19 | 0.991 | Cl 31% |
| 16 | 1.98 to 2.30 | 0.95 | 0.18 | 0.991 | Cl 33% |
| 17 | 2.07 to 2.35 | 0.99 | 0.18 | 0.990 | Cl 34% |
| 18 | 2.09 to 2.39 | 0.91 | 0.18 | 0.989 | Cl 32% |
| 19 | 2.19 to 2.42 | 0.94 | 0.21 | 0.989 | Cl 31% |
| 20 | 2.26 to 2.43 | 0.90 | 0.14 | 0.988 | Cu 32% |
| 21 | 2.29 to 2.58 | 0.89 | 0.13 | 0.988 | Cl 31% |
| 22 | 2.37 to 2.62 | 0.92 | 0.16 | 0.987 | Cu 31% |
| 23 | 2.42 to 2.65 | 1.00 | 0.21 | 0.986 | Cl 33% |
| 24 | 2.46 to 2.76 | 0.95 | 0.20 | 0.986 | Cl 33% |
| 25 | 2.54 to 2.86 | 0.95 | 0.20 | 0.985 | Cl 35% |
| 26 | 2.55 to 2.87 | 0.92 | 0.25 | 0.984 | Cl 35% |
| 27 | 2.58 to 2.93 | 0.83 | 0.16 | 0.983 | Cl 36% |
| 28 | 2.64 to 2.96 | 0.83 | 0.15 | 0.983 | Cl 35% |
| 29 | 2.69 to 2.99 | 0.83 | 0.15 | 0.982 | Cl 36% |
| 30 | 2.72 to 3.05 | 0.85 | 0.20 | 0.982 | Cl 36% |
| 31 | 2.76 to 3.09 | 0.90 | 0.15 | 0.981 | Cl 37% |
| 32 | 2.80 to 3.13 | 0.91 | 0.16 | 0.981 | Cl 37% |
| 33 | 2.94 to 3.18 | 0.88 | 0.17 | 0.980 | Cl 36% |
| 34 | 3.02 to 3.22 | 0.90 | 0.15 | 0.979 | Cl 34% |
| 35 | 3.09 to 3.37 | 1.13 | 0.22 | 0.978 | Cl 38% |
| 36 | 3.13 to 3.42 | 1.13 | 0.33 | 0.978 | Cl 40% |
| 37 | 3.23 to 3.45 | 1.14 | 0.29 | 0.977 | Cl 40% |
| 38 | 3.26 to 3.54 | 1.16 | 0.36 | 0.975 | Cl 44% |
| 39 | 3.36 to 3.64 | 1.13 | 0.19 | 0.974 | Cl 49% |
| 40 | 3.37 to 3.68 | 1.12 | 0.22 | 0.974 | Cl 48% |
| 41 | 3.44 to 3.72 | 1.09 | 0.22 | 0.973 | Cl 52% |
| 42 | 3.52 to 3.77 | 1.10 | 0.20 | 0.972 | Cl 55% |
| 43 | 3.63 to 3.82 | 1.19 | 0.17 | 0.971 | Cl 62% |
| 44 | 3.67 to 3.88 | 1.09 | 0.21 | 0.970 | Cl 57% |
| 45 | 3.72 to 3.90 | 1.15 | 0.12 | 0.969 | Cl 61% |
| 46 | 3.76 to 3.94 | 1.05 | 0.15 | 0.969 | Cl 57% |
| 47 | 3.81 to 3.99 | 1.04 | 0.15 | 0.968 | Cl 59% |
| 48 | 3.86 to 4.02 | 1.13 | 0.10 | 0.967 | Cl 65% |
| 49 | 3.88 to 4.08 | 1.04 | 0.12 | 0.967 | Cl 64% |
| 50 | 3.97 to 4.14 | 0.99 | 0.13 | 0.965 | Cl 69% |
| 51 | 4.04 to 4.18 | 1.10 | 0.12 | 0.965 | Cl 73% |
| 52 | 4.09 to 4.21 | 1.06 | 0.12 | 0.964 | Cl 71% |
| 53 | 4.13 to 4.24 | 1.07 | 0.14 | 0.963 | Cl 72% |
| 54 | 4.17 to 4.28 | 1.11 | 0.13 | 0.963 | Cl 72% |
| 55 | 4.21 to 4.33 | 0.99 | 0.14 | 0.962 | Cl 71% |
| 56 | 4.26 to 4.38 | 0.98 | 0.10 | 0.961 | Cl 72% |
| 57 | 4.28 to 4.40 | 0.99 | 0.11 | 0.961 | Cl 71% |
| 58 | 4.33 to 4.46 | 1.04 | 0.15 | 0.960 | Cl 73% |
| 59 | 4.35 to 4.50 | 1.02 | 0.09 | 0.959 | Cl 73% |
| 60 | 4.39 to 4.53 | 0.94 | 0.09 | 0.958 | Cl 72% |
| 61 | 4.40 to 4.58 | 0.95 | 0.09 | 0.958 | Cl 75% |
| 62 | 4.46 to 4.61 | 0.94 | 0.09 | 0.957 | Cl 76% |
| 63 | 4.48 to 4.64 | 0.91 | 0.12 | 0.956 | Cl 74% |
| 64 | 4.54 to 4.71 | 0.92 | 0.11 | 0.956 | Cl 77% |
| 65 | 4.57 to 4.73 | 0.91 | 0.12 | 0.955 | Cl 77% |
| 66 | 4.61 to 4.77 | 0.92 | 0.10 | 0.954 | Cl 77% |
| 67 | 4.64 to 4.84 | 0.90 | 0.09 | 0.954 | Cl 76% |
| 68 | 4.67 to 4.87 | 0.86 | 0.09 | 0.953 | Cl 75% |
| 69 | 4.70 to 4.92 | 0.90 | 0.10 | 0.952 | Cl 78% |
| 70 | 4.77 to 4.95 | 0.95 | 0.08 | 0.951 | Cl 80% |
| 71 | 4.83 to 4.98 | 0.95 | 0.12 | 0.950 | Cl 81% |
| 72 | 4.88 to 5.06 | 0.90 | 0.07 | 0.949 | Cl 83% |
| 73 | 4.93 to 5.10 | 0.92 | 0.10 | 0.948 | Cl 79% |
| 74 | 4.97 to 5.14 | 0.92 | 0.10 | 0.947 | Cl 80% |
| 75 | 5.01 to 5.19 | 0.96 | 0.08 | 0.946 | Cl 83% |
| 76 | 5.08 to 5.21 | 0.98 | 0.08 | 0.945 | Cl 83% |
| 77 | 5.15 to 5.25 | 0.97 | 0.09 | 0.944 | Cl 83% |
| 78 | 5.19 to 5.32 | 1.00 | 0.10 | 0.944 | Cl 84% |
| 79 | 5.22 to 5.38 | 1.01 | 0.09 | 0.943 | Cl 86% |
| 80 | 5.27 to 5.42 | 1.02 | 0.06 | 0.941 | Cl 86% |
| 81 | 5.31 to 5.48 | 1.02 | 0.08 | 0.941 | Cl 87% |
| 82 | 5.34 to 5.56 | 0.99 | 0.06 | 0.940 | Cl 86% |
| 83 | 5.38 to 5.61 | 1.01 | 0.07 | 0.939 | Cl 86% |
| 84 | 5.41 to 5.66 | 0.97 | 0.06 | 0.938 | Cl 86% |
| 85 | 5.45 to 5.74 | 0.99 | 0.09 | 0.937 | Cl 86% |
| 86 | 5.48 to 5.76 | 0.99 | 0.09 | 0.936 | Cl 86% |
| 87 | 5.52 to 5.81 | 0.98 | 0.07 | 0.935 | Cl 86% |
| 88 | 5.55 to 5.86 | 0.98 | 0.07 | 0.934 | Cl 85% |
| 89 | 5.59 to 5.90 | 1.01 | 0.07 | 0.933 | Cl 86% |
| 90 | 5.63 to 5.92 | 1.01 | 0.06 | 0.932 | Cl 86% |
| 91 | 5.65 to 5.95 | 0.99 | 0.07 | 0.931 | Cl 83% |
| 92 | 5.69 to 6.02 | 1.00 | 0.08 | 0.930 | Cl 82% |
| 93 | 5.74 to 6.06 | 1.02 | 0.08 | 0.929 | Cl 82% |
| 94 | 5.79 to 6.11 | 1.01 | 0.06 | 0.928 | Cl 81% |
| 95 | 5.83 to 6.13 | 0.99 | 0.08 | 0.927 | Cl 82% |
| 96 | 5.87 to 6.16 | 1.00 | 0.09 | 0.926 | Cl 82% |
| 97 | 5.93 to 6.21 | 0.95 | 0.08 | 0.925 | Cl 81% |
| 98 | 6.00 to 6.25 | 0.99 | 0.11 | 0.924 | Cl 81% |
| 99 | 6.07 to 6.32 | 1.04 | 0.09 | 0.922 | Cl 78% |
| 100 | 6.09 to 6.34 | 1.00 | 0.08 | 0.921 | Cl 78% |
| 101 | 6.20 to 6.43 | 0.98 | 0.08 | 0.919 | Cl 79% |
| 102 | 6.28 to 6.47 | 0.99 | 0.05 | 0.918 | Cl 77% |
| 103 | 6.33 to 6.52 | 0.99 | 0.07 | 0.917 | Cl 77% |
| 104 | 6.37 to 6.60 | 1.01 | 0.06 | 0.915 | Cl 73% |
| 105 | 6.42 to 6.62 | 0.98 | 0.06 | 0.914 | Cl 75% |
| 106 | 6.47 to 6.66 | 1.01 | 0.09 | 0.913 | Cl 73% |
| 107 | 6.51 to 6.74 | 0.98 | 0.07 | 0.911 | Cl 76% |
| 108 | 6.55 to 6.85 | 0.96 | 0.06 | 0.909 | Cl 75% |
| 109 | 6.62 to 6.88 | 0.96 | 0.06 | 0.908 | Cl 75% |
| 110 | 6.66 to 6.98 | 0.94 | 0.07 | 0.906 | Cl 75% |
| 111 | 6.68 to 7.07 | 0.88 | 0.07 | 0.905 | Cl 76% |
| 112 | 6.70 to 7.10 | 0.86 | 0.07 | 0.903 | Cl 76% |
| 113 | 6.75 to 7.16 | 0.87 | 0.06 | 0.902 | Cl 76% |
| 114 | 6.79 to 7.19 | 0.89 | 0.06 | 0.901 | Cl 75% |
| 115 | 6.83 to 7.24 | 0.88 | 0.06 | 0.900 | Cl 75% |
| 116 | 6.87 to 7.27 | 0.87 | 0.05 | 0.899 | Cl 76% |
| 117 | 6.89 to 7.30 | 0.87 | 0.07 | 0.898 | Cl 76% |
| 118 | 7.01 to 7.35 | 0.84 | 0.07 | 0.896 | Cl 78% |
| 119 | 7.02 to 7.39 | 0.83 | 0.07 | 0.895 | Cl 78% |
| 120 | 7.10 to 7.43 | 0.82 | 0.07 | 0.894 | Cl 76% |
| 121 | 7.20 to 7.46 | 0.78 | 0.07 | 0.892 | Cl 79% |
| 122 | 7.27 to 7.50 | 0.72 | 0.05 | 0.891 | Cl 84% |
| 123 | 7.36 to 7.52 | 0.73 | 0.04 | 0.890 | Cl 86% |
| 124 | 7.42 to 7.54 | 0.73 | 0.03 | 0.889 | Cl 86% |
| 125 | 7.43 to 7.56 | 0.72 | 0.04 | 0.888 | Cl 87% |
| 126 | 7.46 to 7.58 | 0.71 | 0.03 | 0.888 | Cl 88% |
| 127 | 7.50 to 7.60 | 0.71 | 0.03 | 0.887 | Cl 87% |
| 128 | 7.53 to 7.61 | 0.68 | 0.04 | 0.886 | Cl 89% |
| 129 | 7.56 to 7.63 | 0.67 | 0.03 | 0.886 | Cl 89% |
| 130 | 7.57 to 7.65 | 0.69 | 0.03 | 0.885 | Cl 87% |
| 131 | 7.60 to 7.68 | 0.68 | 0.03 | 0.884 | Cl 89% |
| 132 | 7.62 to 7.72 | 0.68 | 0.04 | 0.884 | Cl 88% |
| 133 | 7.64 to 7.75 | 0.67 | 0.03 | 0.883 | Cl 88% |
| 134 | 7.65 to 7.77 | 0.69 | 0.03 | 0.882 | Cl 87% |
| 135 | 7.68 to 7.80 | 0.67 | 0.03 | 0.882 | Cl 88% |
| 136 | 7.71 to 7.82 | 0.69 | 0.03 | 0.881 | Cl 86% |
| 137 | 7.74 to 7.85 | 0.71 | 0.03 | 0.880 | Cl 84% |
| 138 | 7.77 to 7.89 | 0.71 | 0.03 | 0.879 | Cl 84% |
| 139 | 7.80 to 7.90 | 0.71 | 0.02 | 0.878 | Cl 79% |
| 140 | 7.83 to 7.92 | 0.65 | 0.05 | 0.877 | Cl 83% |
| 141 | 7.86 to 7.95 | 0.64 | 0.06 | 0.877 | Cl 83% |
| 142 | 7.90 to 7.98 | 0.65 | 0.05 | 0.876 | Cl 82% |
| 143 | 7.95 to 8.01 | 0.64 | 0.04 | 0.875 | Cl 81% |
| 144 | 7.97 to 8.04 | 0.64 | 0.04 | 0.874 | Cl 80% |
| 145 | 8.01 to 8.07 | 0.65 | 0.04 | 0.873 | Cl 78% |
| 146 | 8.03 to 8.10 | 0.65 | 0.04 | 0.872 | Cl 77% |
| 147 | 8.08 to 8.15 | 0.64 | 0.03 | 0.870 | Cl 73% |
| 148 | 8.11 to 8.22 | 0.64 | 0.03 | 0.869 | Cl 71% |
| 149 | 8.16 to 8.24 | 0.66 | 0.03 | 0.868 | Cl 69% |
| 150 | 8.18 to 8.30 | 0.69 | 0.02 | 0.867 | Cl 66% |
| 151 | 8.21 to 8.35 | 0.69 | 0.03 | 0.866 | Cl 65% |
| 152 | 8.27 to 8.39 | 0.67 | 0.03 | 0.864 | Cl 64% |
| 153 | 8.34 to 8.52 | 0.65 | 0.06 | 0.862 | Cl 62% |
| 154 | 8.36 to 8.58 | 0.63 | 0.03 | 0.860 | Cl 60% |
| 155 | 8.41 to 8.64 | 0.63 | 0.04 | 0.858 | Cl 59% |
| 156 | 8.46 to 8.70 | 0.65 | 0.03 | 0.857 | Cl 58% |
| 157 | 8.51 to 8.77 | 0.65 | 0.02 | 0.855 | Cl 57% |
| 158 | 8.57 to 8.83 | 0.63 | 0.03 | 0.853 | Cl 55% |
| 159 | 8.81 to 9.01 | 0.53 | 0.01 | 0.847 | Cl 53% |
| 160 | 9.29 to 9.35 | 0.45 | 0.01 | 0.834 | Cl 55% |
| 161 | 9.45 to 9.50 | 0.34 | 0.01 | 0.829 | Cl 54% |
| 162 | 9.46 to 9.57 | 0.29 | 0.03 | 0.828 | Cl 52% |

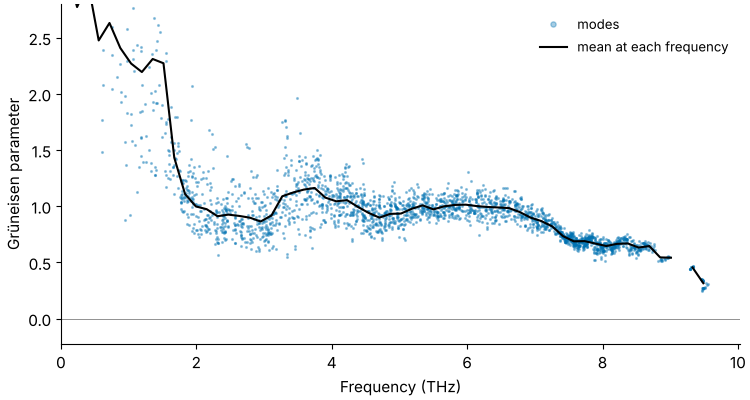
The volume Grüneisen parameters of 2,500 modes of S1409 picked at random from the mesh, of which 21 lie outside the plot. A positive one softens as the crystal swells. Modes with a negative one hold 0.0% of the heat capacity at 300 K.

#### Expansion to first order

Warming at a fixed cell builds up a thermal pressure, positive in compression, whose slope with temperature is Σ c·γᵢ/V over the modes, where c is a mode's heat capacity. Letting the cell yield turns that into α = S·Σ c·γ/V. At 300 K, Cv = 2.7996 k per atom and V = 20.984 Å³ per atom, so Cv/V = 1.8420 MPa/K.

| Direction | γ, weighted by heat capacity | Thermal pressure's slope (MPa/K) | α (10⁻⁶/K) |
| --- | --- | --- | --- |
| xx | 1.086 | 2.001 | 11.57 |
| yy | 1.209 | 2.228 | 23.65 |
| zz | 0.617 | 1.136 | 31.47 |
| yz | −0.005 | −0.010 | −1.93 |
| xz | −0.001 | −0.002 | −0.53 |
| xy | −0.017 | −0.031 | −0.63 |

The first three add up to a volume coefficient of 66.7×10⁻⁶/K, and the shears are engineering strains. The tensor's principal values are 11.6, 23.5, 31.6×10⁻⁶/K. Zero-point motion alone swells the static cell by 0.72% in volume. The heat capacity at constant pressure adds T·V·α·C·α, which is 0.0509 k per atom at 300 K.

| T (K) | γ = αBV/Cv | α along a (10⁻⁶/K) | along b | along c | α volume | Volume over the static one (%) | Cp (J/(K mol of atoms)) |
| --- | --- | --- | --- | --- | --- | --- | --- |
| 30 | 1.621 | −0.10 | 2.55 | 11.61 | 16.08 | 0.737 | 2.668 |
| 40 | 1.334 | 0.28 | 4.62 | 14.67 | 22.28 | 0.756 | 4.494 |
| 50 | 1.168 | 0.94 | 6.78 | 17.11 | 28.05 | 0.781 | 6.468 |
| 75 | 0.966 | 3.29 | 11.41 | 21.54 | 40.24 | 0.867 | 11.234 |
| 100 | 0.881 | 5.58 | 14.53 | 24.35 | 48.83 | 0.979 | 14.976 |
| 125 | 0.838 | 7.34 | 16.53 | 26.16 | 54.58 | 1.109 | 17.624 |
| 150 | 0.814 | 8.62 | 17.83 | 27.36 | 58.43 | 1.251 | 19.466 |
| 200 | 0.789 | 10.20 | 19.31 | 28.74 | 62.94 | 1.555 | 21.706 |
| 250 | 0.777 | 11.06 | 20.08 | 29.45 | 65.31 | 1.877 | 22.943 |
| 300 | 0.770 | 11.57 | 20.51 | 29.87 | 66.68 | 2.207 | 23.700 |
| 350 | 0.766 | 11.89 | 20.79 | 30.13 | 67.54 | 2.543 | 24.207 |
| 400 | 0.764 | 12.11 | 20.97 | 30.30 | 68.12 | 2.882 | 24.571 |
| 450 | 0.762 | 12.26 | 21.09 | 30.42 | 68.51 | 3.223 | 24.850 |
| 500 | 0.760 | 12.37 | 21.19 | 30.51 | 68.80 | 3.567 | 25.074 |
| 600 | 0.759 | 12.51 | 21.30 | 30.62 | 69.18 | 4.257 | 25.423 |
| 700 | 0.758 | 12.60 | 21.38 | 30.69 | 69.41 | 4.950 | 25.697 |
| 800 | 0.757 | 12.66 | 21.42 | 30.74 | 69.56 | 5.645 | 25.932 |

Under 30 K the mesh is too coarse for the few modes that count. By 900 K the strain from warming has passed 1.7% in the mean or 3% in one direction, and a theory of first order gives no value.

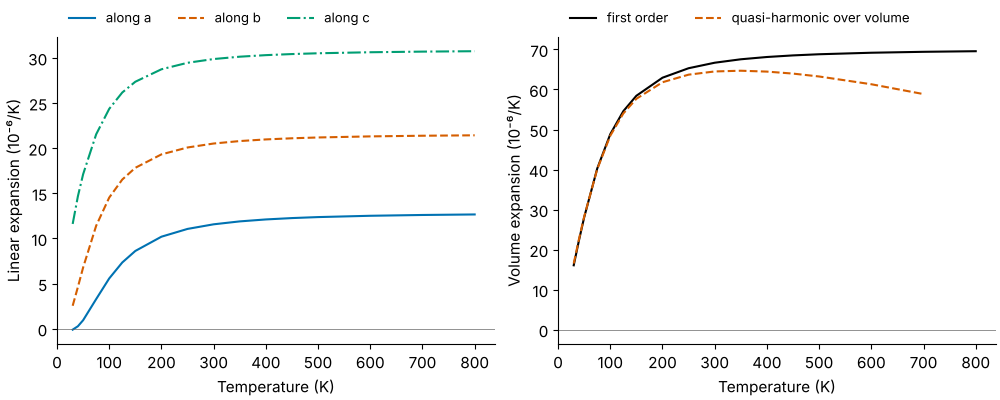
The coefficients of thermal expansion of S1409, along the conventional cell's axes to first order (left) and of its volume (right). The first-order curves end before the strain from warming passes 1.7% in the mean or 3% in one direction. The quasi-harmonic curve ends where its least free energy leaves the volumes in the fit, or at 1,000 K.

#### The quasi-harmonic approximation over volume

At each of these volumes the cell's shape and the atoms were relaxed in the static potential, and the phonons were calculated again. Energies are in meV per atom, the static one being measured from the static minimum.

| Change (%) | Volume (Å³/atom) | Static energy | Static pressure (GPa) | Lowest mode (THz) | Mean (THz) | Phonons' free energy at 0 K | 300 K | 600 K | 900 K | In the fit |
| --- | --- | --- | --- | --- | --- | --- | --- | --- | --- | --- |
| −3.5 | 20.249 | 1.98 | 0.930 | 0.19 | 5.463 | 33.89 | −16.25 | −144.29 | −311.96 | yes |
| −2.0 | 20.564 | 0.61 | 0.484 | 0.17 | 5.402 | 33.51 | −17.32 | −146.34 | −315.02 | yes |
| −1.0 | 20.774 | 0.14 | 0.227 | 0.16 | 5.365 | 33.28 | −17.99 | −147.63 | −316.94 | yes |
| 0.0 | 20.984 | 0.00 | 0.000 | 0.15 | 5.331 | 33.07 | −18.62 | −148.84 | −318.75 | yes |
| 1.0 | 21.194 | 0.13 | −0.199 | 0.14 | 5.301 | 32.88 | −19.22 | −150.00 | −320.47 | yes |
| 2.0 | 21.403 | 0.51 | −0.370 | 0.13 | 5.273 | 32.71 | −19.77 | −151.06 | −322.06 | yes |
| 3.5 | 21.718 | 1.45 | −0.579 | 0.11 | 5.237 | 32.49 | −20.53 | −152.53 | −324.24 | yes |
| 5.0 | 22.033 | 2.75 | −0.738 | 0.10 | 5.208 | 32.31 | −21.17 | −153.77 | −326.09 | yes |
| 7.0 | 22.453 | 4.89 | −0.883 | 0.11i | 5.180 | 32.13 | −21.82 | −155.02 | −327.93 | no |
| 9.5 | 22.977 | 7.95 | −0.976 | 0.23i | 5.157 | 31.99 | −22.46 | −156.25 | −329.77 | no |

Modes that are imaginary or under 0.1 THz are left out of the sums, and take their entropy with them. So the fit uses the longest run of volumes round the static one in which a real lowest mode keeps a third of its frequency, the share that is left out changes by under 0.05%, the cell relaxed, and the results lie on smooth curves.

The static energy is fitted by a third-order Birch–Murnaghan curve, which gives the calculated pressures within 0.01 GPa, and the phonons' free energy by a parabola, which misses it at 300 K by at most 0.011 meV per atom. Their sum F is least at the equilibrium volume. There B = V·∂²F/∂V², α = (∂s/∂V)/B with s the entropy, and Cp = Cv + T·V·B·α².

| T (K) | Volume (Å³/atom) | B (GPa) | α volume (10⁻⁶/K) | The same to first order | Cp (J/(K mol of atoms)) |
| --- | --- | --- | --- | --- | --- |
| 0 | 21.1313 | 20.7 | 0.0 | 0.0 | 0.000 |
| 50 | 21.1451 | 20.6 | 28.2 | 28.1 | 6.523 |
| 75 | 21.1634 | 20.4 | 40.1 | 40.2 | 11.298 |
| 100 | 21.1870 | 20.2 | 48.4 | 48.8 | 15.033 |
| 125 | 21.2142 | 20.0 | 54.0 | 54.6 | 17.667 |
| 150 | 21.2436 | 19.9 | 57.7 | 58.4 | 19.492 |
| 200 | 21.3078 | 19.5 | 61.8 | 62.9 | 21.696 |
| 250 | 21.3747 | 19.2 | 63.7 | 65.3 | 22.895 |
| 300 | 21.4434 | 18.8 | 64.5 | 66.7 | 23.614 |
| 350 | 21.5129 | 18.5 | 64.7 | 67.5 | 24.079 |
| 400 | 21.5825 | 18.3 | 64.5 | 68.1 | 24.400 |
| 450 | 21.6521 | 18.0 | 64.0 | 68.5 | 24.631 |
| 500 | 21.7207 | 17.8 | 63.2 | 68.8 | 24.805 |
| 600 | 21.8567 | 17.5 | 61.3 | 69.2 | 25.041 |
| 700 | 21.9883 | 17.3 | 58.9 | 69.4 | 25.188 |

By 800 K the least free energy has left the volumes in the fit, and no value is given.

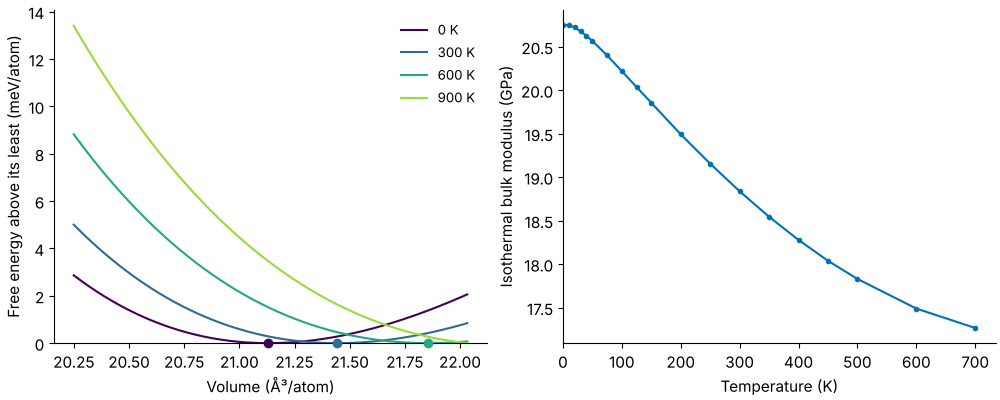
The fitted quasi-harmonic free energy of S1409 against volume, each curve measured from its own lowest value, with a dot on each minimum that lies inside the range (left). The bulk modulus is the curvature at the minimum (right).

#### Error bars

The first-order calculation was repeated with a supercell of 162 atoms, a mesh of 6×6×4 and strains of ±1.0%. Its lowest mode is 0.26 THz. At 300 K the two runs give the following.

| Run | α along a (10⁻⁶/K) | along b | along c | α volume | γ = αBV/Cv | Static B (GPa) | Cp (J/(K mol of atoms)) | Entropy (J/(K mol of atoms)) |
| --- | --- | --- | --- | --- | --- | --- | --- | --- |
| Main | 11.57 | 20.51 | 29.87 | 66.68 | 0.77 | 21.27 | 23.70 | 32.67 |
| Repeated | 11.52 | 20.62 | 29.62 | 66.75 | 0.77 | 21.29 | 23.70 | 32.68 |

The fit over volume was repeated without an outer volume.

| Fit | B (GPa) | α volume (10⁻⁶/K) |
| --- | --- | --- |
| All volumes | 18.84 | 64.51 |
| Without the smallest | 18.93 | 64.17 |
| Without the largest | 18.69 | 65.74 |

The potential was tested against r²SCAN+rVV10 (with parallel spins, and U = 3.30 eV on Cu, 1.70 eV on Mn and 2.30 eV on Ni, from the calculation of U) in a cell of 54 atoms of S1409, at rest and with every atom moved at random by about 0.06 Å along each axis, one way and then the opposite way. The part of the forces that changes sign is harmonic, and the part that keeps its sign is anharmonic.

| Part | DFT's rms force (eV/Å) | The potential's over DFT's, by least squares | Rms miss |
| --- | --- | --- | --- |
| Harmonic | 0.3873 | 1.01 | 3% |
| Anharmonic | 0.0892 | 1.04 | 7% |

Scaling each set of constants to match DFT gives a further row. The expansion goes as the cubic constants over the square of the harmonic ones, γ as their plain ratio, B as the harmonic ones, and the entropy as −1.5R times their logarithm.

| Value | Source | Arithmetic | Change |
| --- | --- | --- | --- |
| Volume expansion, first order (10⁻⁶/K) | supercell, mesh and strain | 66.75 − 66.68 | 0.07 |
| Volume expansion, first order (10⁻⁶/K) | the two theories | 64.51 − 66.68 | −2.17 |
| Volume expansion, first order (10⁻⁶/K) | the overall force ratio to DFT | 66.68 × (1.01²/1.04 − 1) | −1.28 |
| Volume expansion, quasi-harmonic over volume (10⁻⁶/K) | the two theories | 66.68 − 64.51 | 2.17 |
| Volume expansion, quasi-harmonic over volume (10⁻⁶/K) | the fit's range | 65.74 − 64.51 | 1.23 |
| Volume expansion, quasi-harmonic over volume (10⁻⁶/K) | the overall force ratio to DFT | 64.51 × (1.01²/1.04 − 1) | −1.23 |
| Grüneisen parameter, αBV/Cv | supercell, mesh and strain | 0.77 − 0.77 | 0.00 |
| Grüneisen parameter, αBV/Cv | the two theories | −2.17 × 0.0115, which is BV/Cv in 10⁶ K | −0.02 |
| Grüneisen parameter, αBV/Cv | the overall force ratio to DFT | 0.77 × (1.01/1.04 − 1) | −0.02 |
| Cp (J/(K mol of atoms)) | supercell, mesh and strain | 23.70 − 23.70 | 0.00 |
| Cp (J/(K mol of atoms)) | the expansion's bar | 2 × 2.52/66.68 × 0.42, which is Cp − Cv | 0.03 |
| Vibrational entropy (J/(K mol of atoms)) | supercell, mesh and strain | 32.68 − 32.67 | 0.01 |
| Vibrational entropy (J/(K mol of atoms)) | the overall force ratio to DFT | 1.5R × ln 1.01 | 0.12 |
| Static bulk modulus (GPa) | supercell, mesh and strain | 21.29 − 21.27 | 0.02 |
| Static bulk modulus (GPa) | the overall force ratio to DFT | 21.27 × (1/1.01 − 1) | −0.21 |
| Bulk modulus, quasi-harmonic over volume (GPa) | the fit's range | 18.69 − 18.84 | −0.15 |
| Bulk modulus, quasi-harmonic over volume (GPa) | the overall force ratio to DFT | 18.84 × (1/1.01 − 1) | −0.19 |

A value's bar is the root of the sum of the squares of its changes, and at least one in the last place that is printed.

### The polymorph's values

| At 300 K | Value | Error bar | The bar covers |
| --- | --- | --- | --- |
| Volume expansion, first order (10⁻⁶/K) | 66.7 | ±2.5 | supercell, mesh and strain; the two theories; the overall force ratio to DFT |
| Volume expansion, quasi-harmonic over volume (10⁻⁶/K) | 64.5 | ±2.8 | the two theories; the fit's range; the overall force ratio to DFT |
| Grüneisen parameter, αBV/Cv | 0.77 | ±0.03 | supercell, mesh and strain; the two theories; the overall force ratio to DFT |
| Cp (J/(K mol of atoms)) | 23.70 | ±0.03 | supercell, mesh and strain; the expansion's bar |
| Vibrational entropy (J/(K mol of atoms)) | 32.67 | ±0.12 | supercell, mesh and strain; the overall force ratio to DFT |
| Static bulk modulus (GPa) | 21.3 | ±0.2 | supercell, mesh and strain; the overall force ratio to DFT |
| Bulk modulus, quasi-harmonic over volume (GPa) | 18.8 | ±0.2 | the fit's range; the overall force ratio to DFT |
| Cp (J/(g K)) | 0.538 | ±0.001 | supercell, mesh and strain; the expansion's bar |
| Debye temperature of the hot limit, from the mean square frequency (K) | 358 | not calculated | nothing |

The linear expansion of S1409 at 300 K, to first order and in 10⁻⁶/K, is:

| Run | Along a | Along b | Along c | Least principal value | Middle | Greatest |
| --- | --- | --- | --- | --- | --- | --- |
| Main | 11.6 | 20.5 | 29.9 | 11.6 | 23.5 | 31.6 |
| Repeated with other settings | 11.5 | 20.6 | 29.6 | 11.5 | 23.6 | 31.6 |

As a test, six supercells were drawn from the harmonic phonons' own distribution of displacements, with zero-point motion. This is the rms force that the harmonic constants miss in them, as a share of the whole, at the first of 100, 300 and 600 K where it passes 40%. A large share need not shift an element's mean frequency much.

| T (K) | All atoms of S1409 | Cl | Mn | Ni | Cu | Zn |
| --- | --- | --- | --- | --- | --- | --- |
| 300 | 33% | 32% | 29% | 33% | 29% | 41% |
| 600 | 42% | 41% | 40% | 38% | 40% | 50% |

No bar covers anharmonicity beyond the quasi-harmonic level or the functional's error. The test against DFT enters only as overall ratios of the forces in a fixed cell, and strains nothing, so the potential's error can be far over these bars, most of all in the bulk modulus. The potential has no spins, so magnetic order, its heat capacity and its coupling to the lattice are left out. In S1409 42% of the rms force at 600 K isn't harmonic, so its values at that temperature and above are rough. For Zn in S1409 41% of the rms force isn't harmonic at 300 K, so that element's motion is rough from there. No separate long-range electric term is added to the phonons, so the splitting of longitudinal from transverse optical modes is missing at Γ and rough near it. Values above room temperature assume that the phase survives.

## Inelastic neutron scattering of polymorph S1409

The phonons here are calculated in the learned interatomic potential that was used for the structure search.

A neutron that creates a phonon loses that phonon's energy, so the scattering at each momentum transfer Q maps the spectrum. For one mode of angular frequency ω and eigenvector e, the strength is |Σ b·exp(−Q·U·Q/2)·(Q·e)/√m|²·(n + 1)·ħ/(2ω). Σ runs over the primitive cell's N atoms, b is the natural element's coherent scattering length in pymatgen's table, U the atom's mean square displacement, m its mass and n the mode's occupation. The dynamical matrix is taken at Q with the atoms' positions in its phases, so e already holds the phase factor through which the atoms interfere. S(Q, E) is the sum of the strengths in an energy bin, averaged over the directions of Q, and divided by N and by the bin's width. Modes under 0.1 THz are left out.

### Polymorph S1409

The phonons are the learned potential's, from a supercell of 270 atoms. In each of 40 shells of Q, 0.25 1/Å thick, 100 vectors were drawn at random. The table gives S(Q, E) in thousandths of fm² per meV and atom, averaged over ranges of Q in 1/Å. Empty rows are skipped. Below the optical modes the scattering comes from few of the vectors, and is the least sure. Warming fills the low modes, but its thermal factor also weakens every one-phonon line, so the warm spectrum can lie under the cold one at high energies.

| Energy (meV) | 20 K, Q 0 to 2 | 20 K, Q 2 to 4 | 20 K, Q 4 to 6 | 20 K, Q 6 to 8 | 20 K, Q 8 to 10 | 300 K, Q 2 to 10 |
| --- | --- | --- | --- | --- | --- | --- |
| 0.0 to 1.0 | 1.0 | 9.6 | 9.8 | 149.0 | 366.2 | 672.8 |
| 1.0 to 2.1 | 2.3 | 58.1 | 162.0 | 149.1 | 237.8 | 822.8 |
| 2.1 to 3.1 | 2.3 | 37.3 | 154.7 | 208.8 | 499.3 | 906.7 |
| 3.1 to 4.1 | 3.4 | 79.7 | 159.8 | 269.2 | 552.1 | 923.2 |
| 4.1 to 5.1 | 4.4 | 89.2 | 164.0 | 276.4 | 416.0 | 701.1 |
| 5.1 to 6.2 | 8.2 | 90.8 | 247.3 | 355.6 | 574.6 | 789.7 |
| 6.2 to 7.2 | 8.1 | 98.3 | 262.2 | 468.2 | 611.2 | 798.8 |
| 7.2 to 8.2 | 6.7 | 88.7 | 193.6 | 380.6 | 588.3 | 598.9 |
| 8.2 to 9.3 | 6.5 | 69.6 | 155.8 | 295.2 | 485.2 | 444.8 |
| 9.3 to 10.3 | 6.3 | 75.0 | 167.2 | 323.9 | 482.3 | 426.3 |
| 10.3 to 11.3 | 4.2 | 60.4 | 136.6 | 268.8 | 387.5 | 330.4 |
| 11.3 to 12.3 | 5.6 | 77.3 | 184.0 | 305.0 | 466.2 | 379.3 |
| 12.3 to 13.4 | 5.3 | 68.8 | 165.0 | 286.1 | 424.4 | 327.0 |
| 13.4 to 14.4 | 4.8 | 45.9 | 103.6 | 187.6 | 307.0 | 207.9 |
| 14.4 to 15.4 | 6.8 | 57.7 | 144.5 | 253.3 | 384.5 | 253.7 |
| 15.4 to 16.5 | 8.8 | 74.2 | 194.9 | 319.3 | 469.4 | 307.7 |
| 16.5 to 17.5 | 7.8 | 75.5 | 187.2 | 327.6 | 478.5 | 297.3 |
| 17.5 to 18.5 | 8.6 | 86.5 | 217.6 | 376.1 | 563.1 | 334.3 |
| 18.5 to 19.5 | 9.5 | 91.1 | 230.6 | 411.7 | 599.6 | 346.0 |
| 19.5 to 20.6 | 7.1 | 71.4 | 177.6 | 319.6 | 465.4 | 261.1 |
| 20.6 to 21.6 | 7.5 | 74.4 | 181.9 | 319.5 | 482.1 | 258.4 |
| 21.6 to 22.6 | 8.2 | 71.9 | 191.8 | 329.9 | 484.8 | 254.5 |
| 22.6 to 23.7 | 7.2 | 64.1 | 163.7 | 303.3 | 445.3 | 220.9 |
| 23.7 to 24.7 | 7.2 | 56.4 | 144.4 | 270.2 | 392.9 | 190.8 |
| 24.7 to 25.7 | 7.6 | 48.4 | 129.5 | 231.2 | 338.5 | 161.8 |
| 25.7 to 26.8 | 7.6 | 41.9 | 109.2 | 212.3 | 302.4 | 140.9 |
| 26.8 to 27.8 | 7.3 | 38.1 | 108.4 | 194.0 | 272.2 | 127.6 |
| 27.8 to 28.8 | 7.3 | 34.6 | 96.5 | 179.5 | 254.6 | 114.8 |
| 28.8 to 29.8 | 7.9 | 37.6 | 106.2 | 195.4 | 292.3 | 125.5 |
| 29.8 to 30.9 | 9.0 | 44.9 | 121.7 | 227.9 | 336.6 | 141.1 |
| 30.9 to 31.9 | 18.2 | 87.2 | 212.1 | 394.7 | 629.0 | 248.4 |
| 31.9 to 32.9 | 14.1 | 64.9 | 174.8 | 327.7 | 483.5 | 196.0 |
| 32.9 to 34.0 | 10.7 | 46.0 | 127.7 | 231.9 | 344.2 | 137.7 |
| 34.0 to 35.0 | 6.5 | 25.9 | 78.9 | 140.6 | 212.4 | 81.8 |
| 35.0 to 36.0 | 4.5 | 21.0 | 59.7 | 105.4 | 154.4 | 60.5 |
| 36.0 to 37.0 | 1.9 | 8.3 | 22.6 | 44.2 | 59.0 | 23.4 |
| 37.0 to 38.1 | 0.2 | 0.8 | 2.1 | 3.6 | 5.5 | 2.1 |
| 38.1 to 39.1 | 1.3 | 4.2 | 14.8 | 27.2 | 37.8 | 14.3 |
| 39.1 to 40.1 | 2.5 | 8.4 | 28.1 | 51.6 | 71.3 | 26.7 |

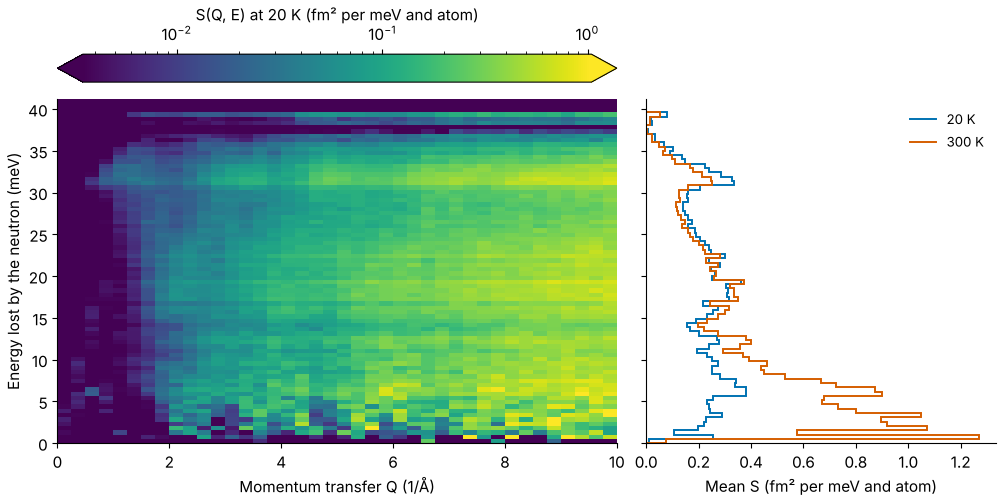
The coherent one-phonon scattering by a powder of S1409 at 20 K (left, on a logarithmic scale), and its mean over Q from 2 to 10 1/Å at two temperatures (right). The speckle comes from sampling 100 vectors in each shell of Q.

These are the peaks of the mean spectrum at 20 K. A peak is a bin, 0.51 meV wide, that stands over three combined standard errors above the dip between it and any higher one. The search starts after the first bin that lies wholly above 0.1 THz, and at most the ten highest are listed.

| Energy (meV) | THz | S (fm² per meV and atom) | Standard error of S over ten batches of directions |
| --- | --- | --- | --- |
| 6.4 | 1.55 | 0.3822 | ±0.0179 |
| 12.1 | 2.92 | 0.2776 | ±0.0056 |
| 16.2 | 3.92 | 0.2728 | ±0.0016 |
| 19.3 | 4.66 | 0.3626 | ±0.0064 |
| 21.3 | 5.16 | 0.2813 | ±0.0057 |
| 22.4 | 5.41 | 0.3003 | ±0.0038 |
| 26.5 | 6.41 | 0.1743 | ±0.0027 |
| 31.1 | 7.53 | 0.3346 | ±0.0072 |
| 38.3 | 9.27 | 0.0238 | ±0.0013 |
| 39.4 | 9.52 | 0.0797 | ±0.0034 |

### Limits

As a test, six supercells were drawn from the harmonic phonons' own distribution of displacements, with zero-point motion. This is the rms force that the harmonic constants miss in them, as a share of the whole, at the first of 100, 300 and 600 K where it passes 40%. A large share need not shift an element's mean frequency much.

| T (K) | All atoms of S1409 | Cl | Mn | Ni | Cu | Zn |
| --- | --- | --- | --- | --- | --- | --- |
| 300 | 33% | 32% | 29% | 33% | 29% | 41% |
| 600 | 42% | 41% | 40% | 38% | 40% | 50% |

The bars cover the sampling alone. Incoherent scattering, absorption, scattering by several phonons and the modes' widths are left out, as is which Q and E an instrument can reach. In S1409 42% of the rms force at 600 K isn't harmonic, so its values at that temperature and above are rough. For Zn in S1409 41% of the rms force isn't harmonic at 300 K, so that element's motion is rough from there. No separate long-range electric term is added to the phonons, so the splitting of longitudinal from transverse optical modes is missing at Γ and rough near it. The potential has no spins, and magnetic scattering is left out.

## Powder patterns and thermal motion of polymorph S1409

DFT here is VASP in r²SCAN+rVV10.

The phonons here are calculated in the learned interatomic potential that was used for the structure search.

A powder pattern is how a laboratory would recognise the phase. The lines' places follow from the cell by Bragg's law, λ = 2d sin θ, and their strengths from the structure factor F = Σ f·exp(−2π² g·U·g)·exp(2πi g·r), summed over the atoms. Here g is the reciprocal vector of length 1/d, r an atom's place, U its tensor of mean square displacements, and f its scattering strength. For X-rays f starts at the atomic number and falls with sin θ/λ, and for neutrons it's a fixed length, which doesn't grow with the atomic number. Both come from standard tables for neutral, natural atoms. The wavelength is set to λ = 1.5406 Å (copper Kα₁) throughout.

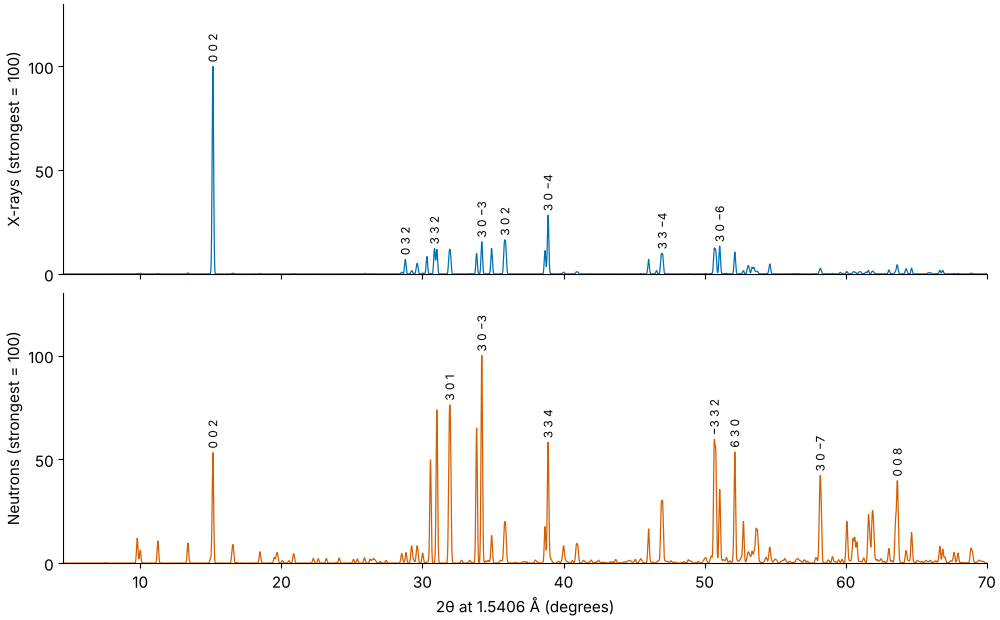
The calculated powder pattern of S1409, for X-rays (top) and neutrons (bottom). Lines are given a full width of 0.12°, and some strong peaks are labelled, in the conventional cell of S1409, by the reflection that adds the most at their top.

### Polymorph S1409

DFT's static cell, in P1, has a = 10.473, b = 10.710 and c = 12.347 Å, with α = 72.2°, β = 89.9° and γ = 60.9°. The thermal strain comes from the learned potential's phonons in twelve strained cells. To first order it is the elastic compliance times Σ E·γ/V, where E is a mode's energy with its zero-point part, γ its Grüneisen tensor and V the volume. At 300 K that gives 0.43%, 0.68% and 0.96% along a, b and c. The cell then has a = 10.517, b = 10.783 and c = 12.465 Å, with α = 72.3°, β = 90.0° and γ = 60.9°, which is 2.2% larger in volume. The fractional coordinates are left as DFT's.

#### Thermal motion

An atom of mass m has U = Σ E·e·e*/(m·ω²), averaged over the mesh's wave vectors and summed over the branches, where E is a mode's energy with its zero-point part and e the atom's part of its eigenvector. These come from the learned potential's harmonic phonons, on a mesh of 8×8×6. A finite mesh misses a little of the longest waves' motion. At 300 K the distinct sites have the following, in Å², with B = 8π²U for the mean.

| Element and Wyckoff letter | x | y | z | Least U | Middle | Greatest | Mean U | B |
| --- | --- | --- | --- | --- | --- | --- | --- | --- |
| Cl a | 0.6346 | 0.3816 | 0.6119 | 0.0117 | 0.0143 | 0.0196 | 0.0152 | 1.20 |
| Cl a | 0.3468 | 0.6310 | 0.3702 | 0.0129 | 0.0155 | 0.0197 | 0.0160 | 1.26 |
| Cl a | 0.2565 | 0.5022 | 0.8909 | 0.0118 | 0.0136 | 0.0184 | 0.0146 | 1.15 |
| Cl a | 0.0838 | 0.1704 | 0.1200 | 0.0127 | 0.0139 | 0.0184 | 0.0150 | 1.19 |
| Cl a | 0.2986 | 0.7293 | 0.6164 | 0.0131 | 0.0142 | 0.0186 | 0.0153 | 1.21 |
| Cl a | 0.0181 | 0.9537 | 0.3812 | 0.0120 | 0.0139 | 0.0180 | 0.0146 | 1.15 |
| Cl a | 0.9294 | 0.8300 | 0.8839 | 0.0116 | 0.0124 | 0.0172 | 0.0137 | 1.09 |
| Cl a | 0.7359 | 0.5026 | 0.1152 | 0.0124 | 0.0142 | 0.0190 | 0.0152 | 1.20 |
| Cl a | 0.9686 | 0.0556 | 0.6154 | 0.0118 | 0.0138 | 0.0178 | 0.0145 | 1.14 |
| Cl a | 0.6916 | 0.2677 | 0.3888 | 0.0118 | 0.0140 | 0.0183 | 0.0147 | 1.16 |
| Cl a | 0.5930 | 0.1366 | 0.8800 | 0.0115 | 0.0144 | 0.0180 | 0.0146 | 1.16 |
| Cl a | 0.4168 | 0.8591 | 0.1194 | 0.0118 | 0.0145 | 0.0190 | 0.0151 | 1.19 |
| Cl a | 0.3162 | 0.3931 | 0.6137 | 0.0124 | 0.0154 | 0.0195 | 0.0157 | 1.24 |
| Cl a | 0.0213 | 0.6169 | 0.3805 | 0.0116 | 0.0138 | 0.0185 | 0.0146 | 1.15 |
| Cl a | 0.9309 | 0.4911 | 0.8794 | 0.0130 | 0.0137 | 0.0187 | 0.0151 | 1.19 |
| Cl a | 0.7421 | 0.1611 | 0.1096 | 0.0120 | 0.0132 | 0.0186 | 0.0146 | 1.15 |
| Cl a | 0.9723 | 0.7228 | 0.6114 | 0.0113 | 0.0135 | 0.0173 | 0.0140 | 1.11 |
| Cl a | 0.7019 | 0.9349 | 0.3872 | 0.0119 | 0.0131 | 0.0173 | 0.0141 | 1.11 |
| Cl a | 0.5804 | 0.8075 | 0.8778 | 0.0119 | 0.0153 | 0.0192 | 0.0154 | 1.22 |
| Cl a | 0.4101 | 0.5270 | 0.1189 | 0.0113 | 0.0143 | 0.0181 | 0.0146 | 1.15 |
| Cl a | 0.6541 | 0.0329 | 0.6239 | 0.0120 | 0.0141 | 0.0181 | 0.0147 | 1.16 |
| Cl a | 0.3757 | 0.2771 | 0.3869 | 0.0119 | 0.0149 | 0.0193 | 0.0154 | 1.21 |
| Cl a | 0.2632 | 0.1625 | 0.8875 | 0.0123 | 0.0145 | 0.0187 | 0.0151 | 1.20 |
| Cl a | 0.0761 | 0.8396 | 0.1143 | 0.0116 | 0.0128 | 0.0170 | 0.0138 | 1.09 |
| Cl a | 0.9643 | 0.3963 | 0.6173 | 0.0132 | 0.0134 | 0.0180 | 0.0149 | 1.17 |
| Cl a | 0.7037 | 0.6067 | 0.3802 | 0.0120 | 0.0142 | 0.0183 | 0.0148 | 1.17 |
| Cl a | 0.5797 | 0.4752 | 0.8757 | 0.0122 | 0.0150 | 0.0200 | 0.0157 | 1.24 |
| Cl a | 0.4165 | 0.1920 | 0.1203 | 0.0118 | 0.0143 | 0.0193 | 0.0151 | 1.20 |
| Cl a | 0.6477 | 0.7130 | 0.6178 | 0.0119 | 0.0137 | 0.0181 | 0.0146 | 1.15 |
| Cl a | 0.3601 | 0.9575 | 0.3821 | 0.0128 | 0.0144 | 0.0186 | 0.0153 | 1.21 |
| Cl a | 0.2589 | 0.8256 | 0.8899 | 0.0112 | 0.0135 | 0.0185 | 0.0144 | 1.14 |
| Cl a | 0.0854 | 0.5079 | 0.1203 | 0.0122 | 0.0134 | 0.0183 | 0.0146 | 1.16 |
| Cl a | 0.3060 | 0.0539 | 0.6205 | 0.0129 | 0.0145 | 0.0184 | 0.0153 | 1.21 |
| Cl a | 0.0251 | 0.2770 | 0.3794 | 0.0131 | 0.0138 | 0.0187 | 0.0152 | 1.20 |
| Cl a | 0.9263 | 0.1510 | 0.8809 | 0.0120 | 0.0131 | 0.0182 | 0.0144 | 1.14 |
| Cl a | 0.7409 | 0.8439 | 0.1121 | 0.0117 | 0.0131 | 0.0183 | 0.0144 | 1.14 |
| Mn a | 0.4958 | 0.6718 | 0.4921 | 0.0105 | 0.0125 | 0.0299 | 0.0177 | 1.39 |
| Mn a | 0.8315 | 0.6673 | 0.9953 | 0.0106 | 0.0118 | 0.0286 | 0.0170 | 1.34 |
| Mn a | 0.1677 | 0.3352 | 0.5001 | 0.0108 | 0.0122 | 0.0304 | 0.0178 | 1.40 |
| Mn a | 0.8309 | 0.3310 | 0.9927 | 0.0106 | 0.0119 | 0.0289 | 0.0171 | 1.35 |
| Ni a | 0.1700 | 0.6689 | 0.0046 | 0.0091 | 0.0104 | 0.0187 | 0.0128 | 1.01 |
| Ni a | 0.8338 | 0.9967 | 0.9953 | 0.0092 | 0.0104 | 0.0184 | 0.0126 | 1.00 |
| Ni a | 0.8336 | 0.9950 | 0.5021 | 0.0092 | 0.0110 | 0.0184 | 0.0129 | 1.02 |
| Ni a | 0.8340 | 0.6662 | 0.4984 | 0.0092 | 0.0107 | 0.0183 | 0.0128 | 1.01 |
| Cu a | 0.4993 | 0.3328 | 0.9988 | 0.0096 | 0.0134 | 0.0243 | 0.0158 | 1.25 |
| Cu a | 0.5033 | 0.3297 | 0.5006 | 0.0094 | 0.0133 | 0.0253 | 0.0160 | 1.26 |
| Cu a | 0.5024 | 0.0003 | 0.9987 | 0.0094 | 0.0133 | 0.0236 | 0.0154 | 1.22 |
| Cu a | 0.4978 | 0.6657 | 0.0003 | 0.0094 | 0.0132 | 0.0239 | 0.0155 | 1.23 |
| Zn a | 0.8349 | 0.3310 | 0.4987 | 0.0115 | 0.0134 | 0.0301 | 0.0183 | 1.45 |
| Zn a | 0.1648 | 0.0013 | 0.4999 | 0.0117 | 0.0133 | 0.0296 | 0.0182 | 1.44 |
| Zn a | 0.1726 | 0.3330 | 0.0077 | 0.0113 | 0.0139 | 0.0308 | 0.0187 | 1.47 |
| Zn a | 0.1641 | 0.6763 | 0.4905 | 0.0112 | 0.0141 | 0.0307 | 0.0187 | 1.47 |
| Zn a | 0.5090 | 0.9907 | 0.5099 | 0.0111 | 0.0142 | 0.0302 | 0.0185 | 1.46 |
| Zn a | 0.1724 | 0.9985 | 0.0057 | 0.0115 | 0.0133 | 0.0303 | 0.0184 | 1.45 |

| T (K) | Mean U of Cl | Mean U of Mn | Mean U of Ni | Mean U of Cu | Mean U of Zn |
| --- | --- | --- | --- | --- | --- |
| 0 | 0.0031 | 0.0028 | 0.0022 | 0.0025 | 0.0028 |
| 100 | 0.0058 | 0.0064 | 0.0048 | 0.0057 | 0.0067 |
| 200 | 0.0102 | 0.0118 | 0.0087 | 0.0106 | 0.0125 |
| 300 | 0.0149 | 0.0174 | 0.0128 | 0.0157 | 0.0185 |
| 400 | 0.0196 | 0.0230 | 0.0169 | 0.0208 | 0.0245 |
| 600 | 0.0291 | 0.0344 | 0.0252 | 0.0311 | 0.0366 |
| 900 | 0.0436 | 0.0515 | 0.0377 | 0.0465 | 0.0548 |

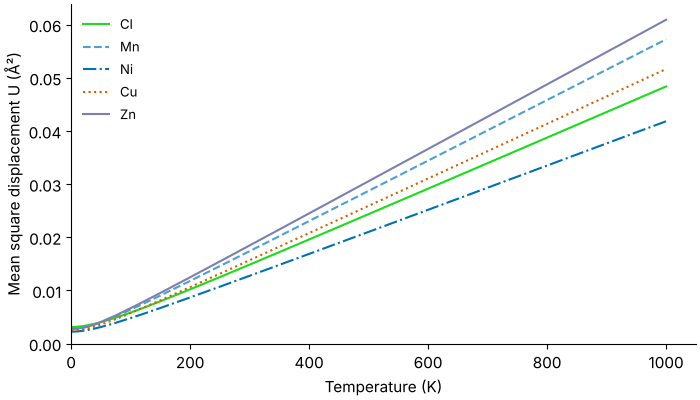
The harmonic mean square displacement along one direction in S1409, averaged over directions and over each element's atoms. What remains at 0 K is zero-point motion.

#### The strongest X-ray line, worked through

For 0 0 2, d = 5.8437 Å, so 2θ = 15.15° and sin θ/λ = 0.0856 per Å. Each element's sum is over its atoms in the calculated cell of 54, and holds their phases and thermal factors.

| Element | f (electrons) | Sum, real part | Imaginary part |
| --- | --- | --- | --- |
| Cl | 15.66 | 3.520 | −0.005 |
| Mn | 23.14 | 3.922 | −0.246 |
| Ni | 26.32 | 3.954 | 0.005 |
| Cu | 27.55 | 3.948 | −0.020 |
| Zn | 28.42 | 5.875 | 0.154 |

Adding f times each sum gives |F| = 525.7 electrons. The line's strength is |F|² times the number of equivalent reflections, 2, times the Lorentz and polarisation factor (1 + cos²2θ)/(sin²θ·cos θ) = 112.2. Neutrons have the same form without the factor 1 + cos²2θ.

#### Lines

From 2θ = 3.1° to 70°, 167 distinct reflections reach 1% of the strongest for X-rays or for neutrons. These are the 150 strongest. Reflections that overlap are listed apart.

| h k l | d (Å) | 2θ (°) | Equivalents | X-ray F (electrons) | X-ray strength (strongest = 100) | Neutron F (fm) | Neutron strength (strongest = 100) |
| --- | --- | --- | --- | --- | --- | --- | --- |
| 1 1 0 | 9.0274 | 9.79 | 2 | 14.9 | 0.2 | 37.9 | 16.2 |
| 0 1 0 | 8.8378 | 10.00 | 2 | 19.2 | 0.3 | 28.1 | 8.6 |
| 1 0 −1 | 7.8585 | 11.25 | 2 | 17.7 | 0.2 | 40.5 | 14.1 |
| 1 0 1 | 6.6120 | 13.38 | 2 | 33.3 | 0.5 | 46.2 | 13.0 |
| 0 1 2 | 5.9108 | 14.98 | 2 | 12.2 | 0.1 | 25.6 | 3.2 |
| 0 0 2 | 5.8437 | 15.15 | 2 | 525.7 | 100.0 | 123.7 | 72.8 |
| 1 1 2 | 5.3628 | 16.52 | 2 | 20.3 | 0.1 | 37.5 | 5.6 |
| −1 1 1 | 5.3446 | 16.57 | 2 | 21.2 | 0.1 | 34.6 | 4.8 |
| 1 2 1 | 5.3351 | 16.60 | 2 | 21.0 | 0.1 | 36.1 | 5.2 |
| 2 1 1 | 4.7983 | 18.48 | 2 | 23.0 | 0.1 | 33.7 | 3.7 |
| 2 1 −1 | 4.7927 | 18.50 | 2 | 23.0 | 0.1 | 35.7 | 4.1 |
| 1 1 −2 | 4.5484 | 19.50 | 2 | 8.1 | 0.0 | 36.0 | 3.8 |
| 2 2 0 | 4.5137 | 19.65 | 2 | 11.8 | 0.0 | 39.1 | 4.4 |
| 2 0 −1 | 4.4952 | 19.73 | 2 | 18.8 | 0.1 | 42.4 | 5.1 |
| 0 2 0 | 4.4189 | 20.08 | 2 | 10.0 | 0.0 | 25.5 | 1.8 |
| 0 2 2 | 4.3207 | 20.54 | 2 | 11.5 | 0.0 | 24.7 | 1.6 |
| 1 −1 1 | 4.2581 | 20.84 | 2 | 19.0 | 0.1 | 34.9 | 3.1 |
| 1 2 −1 | 4.2493 | 20.89 | 2 | 19.0 | 0.1 | 33.2 | 2.8 |
| 0 1 −2 | 4.2428 | 20.92 | 2 | 18.0 | 0.1 | 23.7 | 1.4 |
| 2 0 1 | 3.9888 | 22.27 | 2 | 9.5 | 0.0 | 37.5 | 3.1 |
| 2 2 2 | 3.9284 | 22.62 | 2 | 6.9 | 0.0 | 36.1 | 2.8 |
| 1 0 −3 | 3.8326 | 23.19 | 2 | 10.8 | 0.0 | 37.6 | 2.9 |
| −1 1 3 | 3.6903 | 24.10 | 2 | 14.8 | 0.0 | 28.0 | 1.5 |
| 1 2 3 | 3.6898 | 24.10 | 2 | 15.1 | 0.0 | 31.5 | 1.9 |
| 1 3 1 | 3.5428 | 25.12 | 2 | 14.3 | 0.0 | 37.2 | 2.5 |
| 2 3 1 | 3.5047 | 25.39 | 2 | 14.4 | 0.0 | 39.3 | 2.7 |
| −1 2 2 | 3.4383 | 25.89 | 2 | 3.0 | 0.0 | 28.2 | 1.3 |
| 2 −1 0 | 3.3876 | 26.29 | 2 | 9.0 | 0.0 | 38.0 | 2.4 |
| 1 0 3 | 3.3687 | 26.44 | 2 | 20.2 | 0.0 | 35.2 | 2.0 |
| 1 −2 0 | 3.3536 | 26.56 | 2 | 21.7 | 0.1 | 41.5 | 2.8 |
| 2 0 −3 | 3.2497 | 27.42 | 2 | 11.7 | 0.0 | 32.0 | 1.5 |
| 0 3 1 | 3.1257 | 28.53 | 2 | 91.1 | 0.8 | 61.2 | 5.2 |
| 0 3 2 | 3.0991 | 28.78 | 2 | 266.0 | 6.7 | 20.8 | 0.6 |
| 1 3 3 | 3.0930 | 28.84 | 2 | 76.4 | 0.6 | 69.5 | 6.6 |
| 3 0 −1 | 3.0541 | 29.22 | 2 | 100.0 | 0.9 | 68.0 | 6.2 |
| 3 3 1 | 3.0488 | 29.27 | 2 | 92.1 | 0.8 | 61.7 | 5.1 |
| 2 3 −1 | 3.0366 | 29.39 | 2 | 44.0 | 0.2 | 36.1 | 1.7 |
| 3 0 0 | 3.0163 | 29.59 | 2 | 191.3 | 3.3 | 75.3 | 7.4 |
| 3 3 0 | 3.0091 | 29.66 | 2 | 190.6 | 3.2 | 75.7 | 7.4 |
| 2 3 3 | 2.9755 | 30.01 | 2 | 55.3 | 0.3 | 67.5 | 5.8 |
| 1 3 −1 | 2.9698 | 30.07 | 2 | 47.4 | 0.2 | 30.7 | 1.2 |
| 0 3 0 | 2.9459 | 30.32 | 2 | 313.5 | 8.4 | 17.4 | 0.4 |
| 0 0 4 | 2.9218 | 30.57 | 2 | 38.2 | 0.1 | 235.9 | 68.1 |
| 3 0 −2 | 2.8970 | 30.84 | 2 | 274.3 | 6.2 | 12.2 | 0.2 |
| 3 3 2 | 2.8943 | 30.87 | 2 | 281.7 | 6.5 | 5.7 | 0.0 |
| 0 3 3 | 2.8804 | 31.02 | 2 | 379.8 | 11.7 | 289.8 | 100.0 |
| 3 0 1 | 2.8033 | 31.90 | 2 | 337.6 | 8.7 | 259.7 | 76.2 |
| 3 3 −1 | 2.7958 | 31.99 | 2 | 334.9 | 8.5 | 257.8 | 74.7 |
| 0 3 −1 | 2.6468 | 33.84 | 2 | 382.0 | 9.8 | 293.8 | 87.4 |
| 1 1 −4 | 2.6447 | 33.87 | 2 | 7.0 | 0.0 | 34.1 | 1.2 |
| 2 −1 2 | 2.6421 | 33.90 | 2 | 9.0 | 0.0 | 36.3 | 1.3 |
| 3 0 −3 | 2.6195 | 34.20 | 2 | 347.6 | 7.9 | 266.3 | 70.4 |
| 3 3 3 | 2.6189 | 34.21 | 2 | 340.9 | 7.6 | 259.8 | 66.9 |
| −1 3 1 | 2.5867 | 34.65 | 2 | 31.6 | 0.1 | 43.4 | 1.8 |
| 0 3 4 | 2.5685 | 34.90 | 2 | 441.1 | 12.2 | 130.6 | 16.3 |
| 1 −2 2 | 2.5666 | 34.93 | 2 | 20.1 | 0.0 | 37.1 | 1.3 |
| 3 0 2 | 2.5060 | 35.80 | 2 | 467.3 | 13.0 | 154.7 | 21.8 |
| 3 3 −2 | 2.4994 | 35.90 | 2 | 465.8 | 12.8 | 152.9 | 21.2 |
| 0 3 −2 | 2.3255 | 38.69 | 2 | 472.9 | 11.2 | 173.8 | 23.9 |
| 3 3 4 | 2.3133 | 38.90 | 2 | 534.4 | 14.1 | 225.6 | 39.9 |
| 3 0 −4 | 2.3127 | 38.91 | 2 | 536.0 | 14.2 | 225.3 | 39.8 |
| 1 3 5 | 2.3066 | 39.02 | 2 | 43.0 | 0.1 | 46.6 | 1.7 |
| 1 −3 1 | 2.2557 | 39.94 | 2 | 51.4 | 0.1 | 56.5 | 2.4 |
| 0 3 5 | 2.2515 | 40.01 | 2 | 131.3 | 0.8 | 117.8 | 10.3 |
| 2 0 −5 | 2.2447 | 40.14 | 2 | 36.6 | 0.1 | 41.6 | 1.3 |
| 4 3 3 | 2.2191 | 40.62 | 2 | 29.0 | 0.0 | 41.4 | 1.2 |
| 3 0 3 | 2.2040 | 40.91 | 2 | 139.4 | 0.9 | 122.2 | 10.7 |
| 3 3 −3 | 2.1987 | 41.02 | 2 | 137.0 | 0.8 | 119.6 | 10.2 |
| −2 2 5 | 2.0702 | 43.69 | 2 | 24.8 | 0.0 | 42.6 | 1.2 |
| 4 3 −3 | 2.0241 | 44.74 | 2 | 22.1 | 0.0 | 46.6 | 1.3 |
| 0 3 6 | 1.9703 | 46.03 | 2 | 454.0 | 7.0 | 195.6 | 22.3 |
| 0 0 6 | 1.9479 | 46.59 | 2 | 217.7 | 1.6 | 11.4 | 0.1 |
| 3 0 4 | 1.9348 | 46.92 | 2 | 507.4 | 8.4 | 248.9 | 35.0 |
| 3 3 −4 | 1.9307 | 47.03 | 2 | 511.1 | 8.5 | 251.1 | 35.4 |
| 2 −3 1 | 1.9078 | 47.63 | 2 | 23.2 | 0.0 | 53.2 | 1.6 |
| 4 1 4 | 1.8231 | 49.99 | 2 | 44.8 | 0.1 | 53.7 | 1.5 |
| 4 0 3 | 1.8216 | 50.03 | 2 | 50.7 | 0.1 | 52.2 | 1.4 |
| 1 −3 3 | 1.8192 | 50.10 | 2 | 40.5 | 0.0 | 48.4 | 1.2 |
| 5 3 −3 | 1.8085 | 50.42 | 2 | 43.7 | 0.1 | 60.6 | 1.8 |
| 4 3 5 | 1.8062 | 50.49 | 2 | 73.8 | 0.1 | 72.3 | 2.6 |
| −3 3 2 | 1.7999 | 50.68 | 2 | 643.6 | 11.3 | 385.8 | 73.8 |
| 3 6 2 | 1.7962 | 50.79 | 2 | 625.3 | 10.6 | 369.9 | 67.6 |
| 3 3 6 | 1.7876 | 51.05 | 2 | 417.5 | 4.7 | 188.1 | 17.3 |
| 0 3 −4 | 1.7870 | 51.07 | 2 | 394.3 | 4.2 | 165.9 | 13.5 |
| 3 0 −6 | 1.7865 | 51.09 | 2 | 431.7 | 5.0 | 199.3 | 19.4 |
| 3 6 3 | 1.7784 | 51.34 | 2 | 59.9 | 0.1 | 50.8 | 1.3 |
| 2 6 2 | 1.7714 | 51.55 | 2 | 101.2 | 0.3 | 81.3 | 3.2 |
| 6 3 0 | 1.7529 | 52.14 | 2 | 639.5 | 10.5 | 389.2 | 71.6 |
| 4 6 1 | 1.7389 | 52.59 | 2 | 50.6 | 0.1 | 67.2 | 2.1 |
| 0 3 7 | 1.7340 | 52.75 | 2 | 250.6 | 1.6 | 237.2 | 26.1 |
| −3 3 4 | 1.7249 | 53.05 | 2 | 334.5 | 2.8 | 100.4 | 4.6 |
| 3 6 4 | 1.7224 | 53.13 | 2 | 337.1 | 2.8 | 105.0 | 5.1 |
| 2 3 −5 | 1.7195 | 53.23 | 2 | 67.0 | 0.1 | 67.5 | 2.1 |
| 3 −3 0 | 1.7154 | 53.37 | 2 | 359.1 | 3.1 | 126.9 | 7.3 |
| 3 6 0 | 1.7114 | 53.50 | 2 | 350.8 | 3.0 | 119.2 | 6.4 |
| 3 0 5 | 1.7074 | 53.64 | 2 | 210.0 | 1.1 | 204.8 | 18.9 |
| 3 3 −5 | 1.7042 | 53.75 | 2 | 209.2 | 1.0 | 205.8 | 19.1 |
| 1 6 2 | 1.6859 | 54.38 | 2 | 40.7 | 0.0 | 54.1 | 1.3 |
| 6 3 2 | 1.6797 | 54.59 | 2 | 344.4 | 2.7 | 115.2 | 5.8 |
| 6 3 −2 | 1.6782 | 54.64 | 2 | 343.8 | 2.7 | 112.7 | 5.6 |
| 5 2 4 | 1.6686 | 54.99 | 2 | 20.5 | 0.0 | 57.1 | 1.4 |
| 5 6 1 | 1.6495 | 55.68 | 2 | 43.8 | 0.0 | 66.7 | 1.9 |
| 3 6 −1 | 1.6241 | 56.63 | 2 | 56.5 | 0.1 | 58.9 | 1.4 |
| 4 6 −1 | 1.6121 | 57.09 | 2 | 45.6 | 0.0 | 66.1 | 1.8 |
| 5 3 5 | 1.5913 | 57.90 | 2 | 26.9 | 0.0 | 62.9 | 1.6 |
| 2 6 −1 | 1.5854 | 58.14 | 2 | 42.5 | 0.0 | 54.2 | 1.2 |
| 3 3 7 | 1.5852 | 58.15 | 2 | 225.9 | 1.0 | 239.3 | 22.8 |
| 3 0 −7 | 1.5841 | 58.19 | 2 | 240.6 | 1.2 | 252.0 | 25.2 |
| 0 3 −5 | 1.5827 | 58.25 | 2 | 270.7 | 1.5 | 277.5 | 30.5 |
| 0 6 2 | 1.5629 | 59.06 | 2 | 115.0 | 0.3 | 104.7 | 4.3 |
| 5 6 −1 | 1.5525 | 59.49 | 2 | 46.5 | 0.0 | 63.4 | 1.5 |
| 2 6 6 | 1.5465 | 59.75 | 2 | 48.9 | 0.0 | 73.0 | 2.0 |
| −3 3 6 | 1.5392 | 60.06 | 2 | 12.6 | 0.0 | 204.3 | 15.8 |
| 0 3 8 | 1.5390 | 60.07 | 2 | 250.5 | 1.2 | 61.3 | 1.4 |
| 3 6 6 | 1.5380 | 60.11 | 2 | 28.6 | 0.0 | 185.0 | 12.9 |
| 6 0 −1 | 1.5305 | 60.44 | 2 | 58.0 | 0.1 | 56.5 | 1.2 |
| 0 6 1 | 1.5288 | 60.51 | 2 | 177.6 | 0.6 | 188.8 | 13.3 |
| 3 −3 2 | 1.5258 | 60.64 | 2 | 15.8 | 0.0 | 198.6 | 14.7 |
| 3 6 −2 | 1.5224 | 60.79 | 2 | 24.6 | 0.0 | 189.8 | 13.4 |
| −4 3 1 | 1.5122 | 61.25 | 2 | 41.4 | 0.0 | 57.2 | 1.2 |
| 1 6 6 | 1.5112 | 61.29 | 2 | 81.7 | 0.1 | 64.3 | 1.5 |
| 0 6 5 | 1.5042 | 61.61 | 2 | 188.4 | 0.6 | 191.5 | 13.4 |
| 6 3 4 | 1.5042 | 61.61 | 2 | 16.5 | 0.0 | 198.5 | 14.3 |
| 6 3 −4 | 1.5021 | 61.70 | 2 | 9.8 | 0.0 | 208.5 | 15.8 |
| 6 0 −3 | 1.4984 | 61.87 | 2 | 245.7 | 1.1 | 266.2 | 25.6 |
| 7 4 0 | 1.4967 | 61.95 | 2 | 46.3 | 0.0 | 65.6 | 1.6 |
| 6 6 3 | 1.4964 | 61.96 | 2 | 223.3 | 0.9 | 245.7 | 21.8 |
| 7 3 −1 | 1.4905 | 62.24 | 2 | 56.2 | 0.1 | 75.4 | 2.0 |
| 2 6 −2 | 1.4849 | 62.50 | 2 | 55.4 | 0.1 | 67.9 | 1.6 |
| 7 3 1 | 1.4801 | 62.73 | 2 | 39.7 | 0.0 | 56.8 | 1.1 |
| 0 6 0 | 1.4730 | 63.06 | 2 | 336.4 | 1.9 | 144.4 | 7.3 |
| 6 0 1 | 1.4633 | 63.53 | 2 | 249.2 | 1.0 | 265.0 | 24.5 |
| 0 0 8 | 1.4609 | 63.64 | 2 | 485.0 | 3.8 | 334.2 | 38.8 |
| 6 6 −1 | 1.4595 | 63.71 | 2 | 238.0 | 0.9 | 253.0 | 22.2 |
| 6 0 −4 | 1.4485 | 64.25 | 2 | 324.8 | 1.7 | 130.8 | 5.9 |
| 6 6 4 | 1.4472 | 64.32 | 2 | 293.3 | 1.4 | 100.6 | 3.5 |
| 2 6 7 | 1.4440 | 64.48 | 2 | 30.0 | 0.0 | 61.3 | 1.3 |
| 0 6 6 | 1.4402 | 64.67 | 2 | 418.3 | 2.8 | 241.0 | 19.7 |
| 1 6 −2 | 1.4141 | 66.01 | 2 | 66.4 | 0.1 | 66.6 | 1.5 |
| 5 6 6 | 1.4068 | 66.40 | 2 | 76.7 | 0.1 | 60.7 | 1.2 |
| 0 6 −1 | 1.4022 | 66.65 | 2 | 90.4 | 0.1 | 98.4 | 3.1 |
| 6 0 2 | 1.4016 | 66.68 | 2 | 336.4 | 1.7 | 157.8 | 8.1 |
| 6 6 −2 | 1.3979 | 66.88 | 2 | 343.0 | 1.7 | 164.0 | 8.7 |
| −1 6 5 | 1.3949 | 67.04 | 2 | 64.7 | 0.1 | 92.3 | 2.7 |
| 6 0 −5 | 1.3835 | 67.67 | 2 | 96.6 | 0.1 | 112.6 | 4.0 |
| 6 6 5 | 1.3827 | 67.71 | 2 | 76.0 | 0.1 | 94.1 | 2.8 |
| 0 3 9 | 1.3782 | 67.96 | 2 | 131.9 | 0.2 | 139.2 | 6.1 |
| 3 0 7 | 1.3624 | 68.86 | 2 | 122.3 | 0.2 | 135.9 | 5.7 |
| 7 6 3 | 1.3622 | 68.87 | 2 | 78.0 | 0.1 | 88.2 | 2.4 |
| 3 3 −7 | 1.3603 | 68.98 | 2 | 121.2 | 0.2 | 136.7 | 5.8 |

### Limits

As a test, six supercells were drawn from the harmonic phonons' own distribution of displacements, with zero-point motion. This is the rms force that the harmonic constants miss in them, as a share of the whole, at the first of 100, 300 and 600 K where it passes 40%. A large share need not shift an element's mean frequency much.

| T (K) | All atoms of S1409 | Cl | Mn | Ni | Cu | Zn |
| --- | --- | --- | --- | --- | --- | --- |
| 300 | 33% | 32% | 29% | 33% | 29% | 41% |
| 600 | 42% | 41% | 40% | 38% | 40% | 50% |

Texture, absorption, anomalous scattering and diffuse scattering are left out. The neutron pattern is the nuclei's alone, with no magnetic lines. In S1409 42% of the rms force at 600 K isn't harmonic, so its values at that temperature and above are rough. For Zn in S1409 41% of the rms force isn't harmonic at 300 K, so that element's motion is rough from there. No separate long-range electric term is added to the phonons, so the splitting of longitudinal from transverse optical modes is missing at Γ and rough near it. Fluorescence from Mn would raise the background at this wavelength (copper Kα₁).

## Local structure and the atoms' vibrations of polymorph S1409

The phonons here are calculated in the learned interatomic potential that was used for the structure search.

Total scattering and X-ray absorption fine structure see distances between atoms, blurred by vibration. Neighbours tend to move together, so the blur is less than their separate motions would give. For two atoms joined by the unit vector d, the mean square relative displacement is σ² = d·U₁·d + d·U₂·d − 2⟨(d·u₁)(d·u₂)⟩, where U is an atom's own mean square displacement and the last term is summed over all the phonons with their phases.

### Polymorph S1409

The phonons are the learned potential's, from a supercell of 270 atoms and a mesh of 8×8×6 wave vectors. Distances are those of its static structure, with no thermal expansion.

#### Near contacts

Each row is a set of contacts that symmetry makes equal, in the first shell of its two elements. Two elements are listed if their shortest distance is within 1.25 times the larger of their nearest-neighbour distances. A shell ends at the widest gap in their distances that begins within 1.35 times the shortest. σ² is in Å². The last column is the share of the two atoms' separate motion at 300 K that their moving together removes.

| Pair | Length (Å) | In the primitive cell | σ² at 20 K | σ² at 100 K | σ² at 200 K | σ² at 300 K | σ² at 450 K | σ² at 600 K | Correlation |
| --- | --- | --- | --- | --- | --- | --- | --- | --- | --- |
| Mn–Cl | 2.451 | 1 | 0.0032 | 0.0035 | 0.0049 | 0.0066 | 0.0094 | 0.0123 | 77% |
| Mn–Cl | 2.471 | 1 | 0.0033 | 0.0037 | 0.0052 | 0.0071 | 0.0101 | 0.0133 | 77% |
| Mn–Cl | 2.478 | 1 | 0.0034 | 0.0038 | 0.0054 | 0.0073 | 0.0105 | 0.0137 | 76% |
| Mn–Cl | 2.500 | 1 | 0.0035 | 0.0041 | 0.0058 | 0.0080 | 0.0115 | 0.0151 | 74% |
| Mn–Cl | 2.503 | 1 | 0.0036 | 0.0041 | 0.0060 | 0.0083 | 0.0119 | 0.0157 | 72% |
| Mn–Cl | 2.504 | 1 | 0.0035 | 0.0040 | 0.0057 | 0.0078 | 0.0113 | 0.0148 | 73% |
| Mn–Cl | 2.504 | 1 | 0.0035 | 0.0041 | 0.0058 | 0.0080 | 0.0116 | 0.0152 | 73% |
| Mn–Cl | 2.509 | 1 | 0.0036 | 0.0042 | 0.0061 | 0.0084 | 0.0121 | 0.0159 | 73% |
| Mn–Cl | 2.509 | 1 | 0.0036 | 0.0042 | 0.0060 | 0.0083 | 0.0119 | 0.0157 | 74% |
| Mn–Cl | 2.510 | 1 | 0.0036 | 0.0042 | 0.0061 | 0.0084 | 0.0121 | 0.0159 | 72% |
| Mn–Cl | 2.515 | 1 | 0.0037 | 0.0043 | 0.0063 | 0.0087 | 0.0126 | 0.0166 | 72% |
| Mn–Cl | 2.516 | 1 | 0.0036 | 0.0041 | 0.0060 | 0.0082 | 0.0119 | 0.0156 | 72% |
| Mn–Cl | 2.519 | 1 | 0.0037 | 0.0043 | 0.0063 | 0.0088 | 0.0127 | 0.0167 | 73% |
| Mn–Cl | 2.519 | 1 | 0.0037 | 0.0043 | 0.0064 | 0.0088 | 0.0127 | 0.0167 | 72% |
| Mn–Cl | 2.522 | 1 | 0.0037 | 0.0044 | 0.0064 | 0.0089 | 0.0129 | 0.0170 | 72% |
| Mn–Cl | 2.523 | 1 | 0.0037 | 0.0044 | 0.0064 | 0.0089 | 0.0128 | 0.0169 | 71% |
| Mn–Cl | 2.531 | 1 | 0.0038 | 0.0046 | 0.0068 | 0.0095 | 0.0138 | 0.0181 | 72% |
| Mn–Cl | 2.533 | 1 | 0.0039 | 0.0045 | 0.0067 | 0.0094 | 0.0135 | 0.0178 | 71% |
| Mn–Cl | 2.535 | 1 | 0.0038 | 0.0045 | 0.0067 | 0.0094 | 0.0135 | 0.0178 | 72% |
| Mn–Cl | 2.535 | 1 | 0.0038 | 0.0045 | 0.0066 | 0.0091 | 0.0131 | 0.0173 | 72% |
| Mn–Cl | 2.537 | 1 | 0.0038 | 0.0045 | 0.0066 | 0.0092 | 0.0133 | 0.0175 | 70% |
| Mn–Cl | 2.540 | 1 | 0.0039 | 0.0047 | 0.0071 | 0.0099 | 0.0144 | 0.0190 | 71% |
| Mn–Cl | 2.554 | 1 | 0.0041 | 0.0048 | 0.0073 | 0.0102 | 0.0148 | 0.0195 | 70% |
| Mn–Cl | 2.586 | 1 | 0.0043 | 0.0054 | 0.0083 | 0.0117 | 0.0170 | 0.0224 | 67% |
| Ni–Cl | 2.361 | 1 | 0.0031 | 0.0034 | 0.0046 | 0.0062 | 0.0088 | 0.0115 | 76% |
| Ni–Cl | 2.367 | 1 | 0.0031 | 0.0034 | 0.0047 | 0.0063 | 0.0090 | 0.0118 | 74% |
| Ni–Cl | 2.380 | 1 | 0.0032 | 0.0036 | 0.0050 | 0.0067 | 0.0096 | 0.0126 | 73% |
| Ni–Cl | 2.391 | 1 | 0.0033 | 0.0037 | 0.0052 | 0.0071 | 0.0101 | 0.0133 | 73% |
| Ni–Cl | 2.392 | 1 | 0.0033 | 0.0037 | 0.0053 | 0.0072 | 0.0103 | 0.0135 | 72% |
| Ni–Cl | 2.392 | 1 | 0.0033 | 0.0037 | 0.0053 | 0.0072 | 0.0103 | 0.0135 | 73% |
| Ni–Cl | 2.400 | 1 | 0.0034 | 0.0038 | 0.0053 | 0.0072 | 0.0104 | 0.0136 | 71% |
| Ni–Cl | 2.401 | 1 | 0.0034 | 0.0038 | 0.0054 | 0.0074 | 0.0106 | 0.0138 | 71% |
| Ni–Cl | 2.404 | 1 | 0.0034 | 0.0039 | 0.0055 | 0.0075 | 0.0108 | 0.0141 | 70% |
| Ni–Cl | 2.404 | 1 | 0.0034 | 0.0039 | 0.0055 | 0.0075 | 0.0108 | 0.0142 | 70% |
| Ni–Cl | 2.404 | 1 | 0.0034 | 0.0038 | 0.0054 | 0.0075 | 0.0107 | 0.0140 | 70% |
| Ni–Cl | 2.407 | 1 | 0.0035 | 0.0040 | 0.0057 | 0.0078 | 0.0112 | 0.0147 | 69% |
| Ni–Cl | 2.410 | 1 | 0.0035 | 0.0040 | 0.0057 | 0.0079 | 0.0114 | 0.0149 | 69% |
| Ni–Cl | 2.412 | 1 | 0.0035 | 0.0040 | 0.0057 | 0.0079 | 0.0113 | 0.0148 | 71% |
| Ni–Cl | 2.413 | 1 | 0.0035 | 0.0039 | 0.0056 | 0.0077 | 0.0111 | 0.0146 | 69% |
| Ni–Cl | 2.414 | 1 | 0.0036 | 0.0040 | 0.0058 | 0.0080 | 0.0115 | 0.0152 | 68% |
| Ni–Cl | 2.417 | 1 | 0.0036 | 0.0040 | 0.0058 | 0.0080 | 0.0115 | 0.0151 | 70% |
| Ni–Cl | 2.418 | 1 | 0.0036 | 0.0041 | 0.0059 | 0.0082 | 0.0118 | 0.0155 | 68% |
| Ni–Cl | 2.432 | 1 | 0.0037 | 0.0043 | 0.0063 | 0.0088 | 0.0126 | 0.0166 | 68% |
| Ni–Cl | 2.434 | 1 | 0.0038 | 0.0044 | 0.0065 | 0.0090 | 0.0131 | 0.0172 | 68% |
| Ni–Cl | 2.434 | 1 | 0.0038 | 0.0043 | 0.0064 | 0.0089 | 0.0128 | 0.0168 | 68% |
| Ni–Cl | 2.438 | 1 | 0.0038 | 0.0044 | 0.0065 | 0.0090 | 0.0130 | 0.0171 | 67% |
| Ni–Cl | 2.447 | 1 | 0.0040 | 0.0047 | 0.0070 | 0.0098 | 0.0142 | 0.0187 | 66% |
| Ni–Cl | 2.462 | 1 | 0.0041 | 0.0049 | 0.0074 | 0.0104 | 0.0151 | 0.0199 | 64% |
| Cu–Cl | 2.279 | 1 | 0.0027 | 0.0029 | 0.0038 | 0.0050 | 0.0070 | 0.0091 | 81% |
| Cu–Cl | 2.279 | 1 | 0.0027 | 0.0029 | 0.0039 | 0.0051 | 0.0072 | 0.0094 | 81% |
| Cu–Cl | 2.280 | 1 | 0.0027 | 0.0029 | 0.0039 | 0.0051 | 0.0072 | 0.0094 | 81% |
| Cu–Cl | 2.286 | 1 | 0.0028 | 0.0030 | 0.0040 | 0.0053 | 0.0074 | 0.0097 | 80% |
| Cu–Cl | 2.287 | 1 | 0.0028 | 0.0030 | 0.0039 | 0.0052 | 0.0074 | 0.0096 | 80% |
| Cu–Cl | 2.293 | 1 | 0.0028 | 0.0031 | 0.0041 | 0.0055 | 0.0077 | 0.0101 | 79% |
| Cu–Cl | 2.311 | 1 | 0.0030 | 0.0033 | 0.0046 | 0.0063 | 0.0089 | 0.0117 | 76% |
| Cu–Cl | 2.314 | 1 | 0.0030 | 0.0034 | 0.0047 | 0.0063 | 0.0090 | 0.0117 | 75% |
| Cu–Cl | 2.339 | 1 | 0.0032 | 0.0037 | 0.0053 | 0.0072 | 0.0104 | 0.0136 | 74% |
| Cu–Cl | 2.340 | 1 | 0.0032 | 0.0036 | 0.0051 | 0.0070 | 0.0100 | 0.0131 | 74% |
| Cu–Cl | 2.343 | 1 | 0.0033 | 0.0038 | 0.0055 | 0.0076 | 0.0110 | 0.0144 | 74% |
| Cu–Cl | 2.344 | 1 | 0.0033 | 0.0038 | 0.0054 | 0.0074 | 0.0106 | 0.0140 | 72% |
| Cu–Cl | 2.352 | 1 | 0.0033 | 0.0038 | 0.0054 | 0.0075 | 0.0107 | 0.0141 | 72% |
| Cu–Cl | 2.353 | 1 | 0.0033 | 0.0038 | 0.0054 | 0.0074 | 0.0106 | 0.0139 | 73% |
| Cu–Cl | 2.358 | 1 | 0.0034 | 0.0039 | 0.0056 | 0.0077 | 0.0110 | 0.0145 | 72% |
| Cu–Cl | 2.370 | 1 | 0.0035 | 0.0040 | 0.0058 | 0.0081 | 0.0116 | 0.0153 | 71% |
| Cu–Cl | 2.661 | 1 | 0.0057 | 0.0084 | 0.0144 | 0.0209 | 0.0308 | 0.0409 | 45% |
| Cu–Cl | 2.701 | 1 | 0.0059 | 0.0089 | 0.0154 | 0.0223 | 0.0330 | 0.0438 | 40% |
| Cu–Cl | 2.708 | 1 | 0.0059 | 0.0089 | 0.0153 | 0.0223 | 0.0329 | 0.0436 | 39% |
| Cu–Cl | 2.710 | 1 | 0.0061 | 0.0093 | 0.0160 | 0.0233 | 0.0345 | 0.0458 | 38% |
| Cu–Cl | 2.715 | 1 | 0.0063 | 0.0099 | 0.0174 | 0.0254 | 0.0375 | 0.0498 | 37% |
| Cu–Cl | 2.719 | 1 | 0.0061 | 0.0093 | 0.0161 | 0.0234 | 0.0347 | 0.0460 | 37% |
| Cu–Cl | 2.724 | 1 | 0.0061 | 0.0092 | 0.0160 | 0.0233 | 0.0344 | 0.0457 | 37% |
| Cu–Cl | 2.726 | 1 | 0.0062 | 0.0096 | 0.0167 | 0.0244 | 0.0361 | 0.0479 | 37% |
| Zn–Cl | 2.360 | 1 | 0.0031 | 0.0036 | 0.0051 | 0.0069 | 0.0099 | 0.0130 | 76% |
| Zn–Cl | 2.371 | 1 | 0.0033 | 0.0038 | 0.0055 | 0.0075 | 0.0108 | 0.0142 | 76% |
| Zn–Cl | 2.382 | 1 | 0.0033 | 0.0039 | 0.0056 | 0.0077 | 0.0111 | 0.0145 | 74% |
| Zn–Cl | 2.398 | 1 | 0.0035 | 0.0041 | 0.0061 | 0.0085 | 0.0122 | 0.0161 | 72% |
| Zn–Cl | 2.421 | 1 | 0.0037 | 0.0046 | 0.0069 | 0.0097 | 0.0141 | 0.0186 | 70% |
| Zn–Cl | 2.435 | 1 | 0.0038 | 0.0047 | 0.0071 | 0.0099 | 0.0144 | 0.0190 | 66% |
| Zn–Cl | 2.436 | 1 | 0.0039 | 0.0049 | 0.0076 | 0.0107 | 0.0155 | 0.0204 | 66% |
| Zn–Cl | 2.437 | 1 | 0.0038 | 0.0048 | 0.0074 | 0.0104 | 0.0151 | 0.0199 | 67% |
| Zn–Cl | 2.439 | 1 | 0.0039 | 0.0049 | 0.0077 | 0.0108 | 0.0158 | 0.0208 | 64% |
| Zn–Cl | 2.442 | 1 | 0.0038 | 0.0048 | 0.0074 | 0.0104 | 0.0151 | 0.0199 | 67% |
| Zn–Cl | 2.444 | 1 | 0.0038 | 0.0048 | 0.0073 | 0.0103 | 0.0150 | 0.0197 | 66% |
| Zn–Cl | 2.445 | 1 | 0.0040 | 0.0050 | 0.0078 | 0.0109 | 0.0159 | 0.0210 | 68% |
| Zn–Cl | 2.446 | 1 | 0.0039 | 0.0049 | 0.0077 | 0.0108 | 0.0157 | 0.0207 | 66% |
| Zn–Cl | 2.448 | 1 | 0.0040 | 0.0051 | 0.0079 | 0.0111 | 0.0162 | 0.0214 | 66% |
| Zn–Cl | 2.450 | 1 | 0.0040 | 0.0051 | 0.0079 | 0.0112 | 0.0163 | 0.0215 | 65% |
| Zn–Cl | 2.451 | 1 | 0.0040 | 0.0050 | 0.0077 | 0.0109 | 0.0158 | 0.0208 | 65% |
| Zn–Cl | 2.451 | 1 | 0.0041 | 0.0052 | 0.0081 | 0.0115 | 0.0168 | 0.0222 | 64% |
| Zn–Cl | 2.456 | 1 | 0.0041 | 0.0052 | 0.0081 | 0.0115 | 0.0167 | 0.0221 | 64% |
| Zn–Cl | 2.456 | 1 | 0.0041 | 0.0053 | 0.0083 | 0.0117 | 0.0170 | 0.0225 | 64% |
| Zn–Cl | 2.458 | 1 | 0.0041 | 0.0052 | 0.0080 | 0.0114 | 0.0166 | 0.0219 | 64% |
| Zn–Cl | 2.463 | 1 | 0.0041 | 0.0053 | 0.0083 | 0.0117 | 0.0171 | 0.0226 | 63% |
| Zn–Cl | 2.467 | 1 | 0.0041 | 0.0053 | 0.0083 | 0.0118 | 0.0172 | 0.0227 | 61% |
| Zn–Cl | 2.467 | 1 | 0.0040 | 0.0051 | 0.0080 | 0.0114 | 0.0166 | 0.0218 | 66% |
| Zn–Cl | 2.468 | 1 | 0.0040 | 0.0052 | 0.0081 | 0.0115 | 0.0168 | 0.0222 | 63% |
| Zn–Cl | 2.471 | 1 | 0.0043 | 0.0057 | 0.0092 | 0.0130 | 0.0191 | 0.0252 | 65% |
| Zn–Cl | 2.472 | 1 | 0.0043 | 0.0055 | 0.0088 | 0.0125 | 0.0183 | 0.0241 | 66% |
| Zn–Cl | 2.475 | 1 | 0.0043 | 0.0057 | 0.0092 | 0.0130 | 0.0191 | 0.0252 | 63% |
| Zn–Cl | 2.480 | 1 | 0.0044 | 0.0059 | 0.0095 | 0.0135 | 0.0197 | 0.0261 | 61% |
| Zn–Cl | 2.485 | 1 | 0.0044 | 0.0060 | 0.0096 | 0.0137 | 0.0201 | 0.0266 | 58% |
| Zn–Cl | 2.485 | 1 | 0.0044 | 0.0058 | 0.0094 | 0.0134 | 0.0196 | 0.0259 | 61% |
| Zn–Cl | 2.486 | 1 | 0.0044 | 0.0059 | 0.0094 | 0.0135 | 0.0197 | 0.0260 | 62% |
| Zn–Cl | 2.491 | 1 | 0.0045 | 0.0061 | 0.0098 | 0.0141 | 0.0206 | 0.0273 | 61% |
| Zn–Cl | 2.499 | 1 | 0.0045 | 0.0060 | 0.0097 | 0.0138 | 0.0202 | 0.0268 | 61% |
| Zn–Cl | 2.526 | 1 | 0.0050 | 0.0073 | 0.0123 | 0.0177 | 0.0261 | 0.0346 | 53% |
| Zn–Cl | 2.561 | 1 | 0.0054 | 0.0079 | 0.0135 | 0.0195 | 0.0288 | 0.0381 | 50% |
| Zn–Cl | 2.564 | 1 | 0.0055 | 0.0083 | 0.0142 | 0.0205 | 0.0303 | 0.0402 | 48% |

Where a shell is narrow, a measurement sees its thermal σ² and the static variance of its lengths added together. By kind, and split at any gap of over 0.2 Å, these are:

| Pair | Contacts in the primitive cell | Mean length (Å) | Static variance (Å²) | Thermal σ² at 20 K (Å²) | At 300 K | Range of lengths (Å) | Range of σ² at 300 K |
| --- | --- | --- | --- | --- | --- | --- | --- |
| Mn–Cl | 24 | 2.517 | 0.0007 | 0.0037 | 0.0087 | 2.451 to 2.586 | 0.0066 to 0.0117 |
| Ni–Cl | 24 | 2.410 | 0.0005 | 0.0035 | 0.0079 | 2.361 to 2.462 | 0.0062 to 0.0104 |
| Cu–Cl from 2.28 Å | 16 | 2.321 | 0.0010 | 0.0031 | 0.0065 | 2.279 to 2.370 | 0.0050 to 0.0081 |
| Cu–Cl from 2.66 Å | 8 | 2.708 | 0.0004 | 0.0060 | 0.0232 | 2.661 to 2.726 | 0.0209 to 0.0254 |
| Zn–Cl | 36 | 2.458 | 0.0018 | 0.0041 | 0.0119 | 2.360 to 2.564 | 0.0069 to 0.0205 |

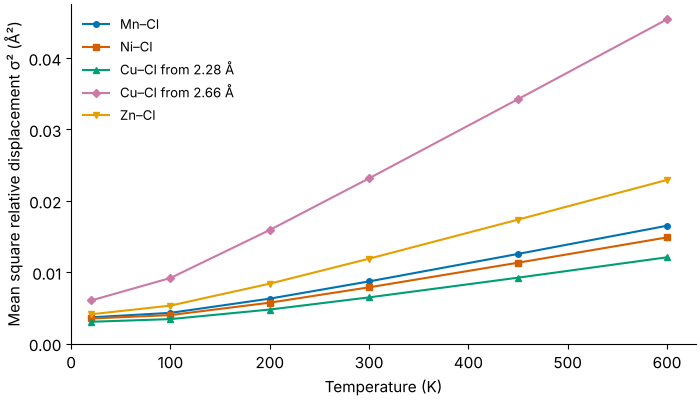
The mean σ² of each kind of near contact in S1409. A stiff bond has a small value that rises slowly.

#### Pair distribution

Every pair within 13.5 Å adds a Gaussian of variance σ² at its distance. With ρᵢⱼ(r) the pairs of two elements per Å and per atom, each counted from both of its atoms, ρ the atoms per Å³ and w an element's weight, G(r) = Σ wᵢ·wⱼ·ρᵢⱼ(r)/(⟨w⟩²·r) − 4πr·ρ. Here ρ = 1/20.984. For X-rays w is taken as the atomic number, and for neutrons it is the natural element's scattering length in pymatgen's table. That length is negative for Mn, whose pairs with the other elements give negative peaks. At 300 K, in 1/Å²:

| r (Å) | X-rays | neutrons |
| --- | --- | --- |
| 1.20 | −0.72 | −0.72 |
| 1.30 | −0.78 | −0.78 |
| 1.40 | −0.84 | −0.84 |
| 1.50 | −0.90 | −0.90 |
| 1.60 | −0.96 | −0.96 |
| 1.70 | −1.02 | −1.02 |
| 1.80 | −1.08 | −1.08 |
| 1.90 | −1.14 | −1.14 |
| 2.00 | −1.20 | −1.20 |
| 2.10 | −1.20 | −1.20 |
| 2.20 | −0.44 | −0.46 |
| 2.30 | 2.01 | 1.86 |
| 2.40 | 4.05 | 2.92 |
| 2.50 | 3.24 | 0.79 |
| 2.60 | 0.77 | −0.89 |
| 2.70 | −0.81 | −1.23 |
| 2.80 | −1.35 | −1.40 |
| 2.90 | −1.59 | −1.59 |
| 3.00 | −1.73 | −1.71 |
| 3.10 | −1.67 | −1.49 |
| 3.20 | −1.13 | −0.38 |
| 3.30 | 0.17 | 1.65 |
| 3.40 | 2.22 | 3.72 |
| 3.50 | 3.94 | 4.73 |
| 3.60 | 3.59 | 4.17 |
| 3.70 | 1.50 | 2.48 |
| 3.80 | −0.50 | 0.50 |
| 3.90 | −1.56 | −1.02 |
| 4.00 | −1.78 | −1.70 |
| 4.10 | −1.28 | −1.59 |
| 4.20 | −0.33 | −1.01 |
| 4.30 | 0.34 | −0.60 |
| 4.40 | 0.07 | −0.81 |
| 4.50 | −0.79 | −1.33 |
| 4.60 | −1.43 | −1.59 |
| 4.70 | −1.49 | −1.34 |
| 4.80 | −1.24 | −0.81 |
| 4.90 | −1.14 | −0.49 |
| 5.00 | −1.35 | −0.59 |
| 5.10 | −1.72 | −1.01 |
| 5.20 | −1.84 | −1.39 |
| 5.30 | −1.30 | −1.33 |
| 5.40 | −0.10 | −0.80 |
| 5.50 | 1.28 | −0.02 |
| 5.60 | 1.99 | 0.52 |
| 5.70 | 1.70 | 0.58 |
| 5.80 | 1.21 | 0.73 |
| 5.90 | 1.46 | 1.65 |
| 6.00 | 2.41 | 3.03 |
| 6.10 | 2.93 | 3.72 |
| 6.20 | 2.10 | 2.98 |
| 6.30 | 0.32 | 1.22 |
| 6.40 | −1.40 | −0.57 |
| 6.50 | −2.42 | −1.65 |
| 6.60 | −2.65 | −1.88 |
| 6.70 | −2.26 | −1.54 |
| 6.80 | −1.37 | −0.93 |
| 6.90 | −0.15 | −0.21 |
| 7.00 | 0.92 | 0.36 |
| 7.10 | 1.26 | 0.40 |
| 7.20 | 0.85 | −0.11 |
| 7.30 | 0.35 | −0.68 |
| 7.40 | 0.34 | −0.82 |
| 7.50 | 0.67 | −0.59 |
| 7.60 | 0.86 | −0.26 |
| 7.70 | 0.90 | 0.11 |
| 7.80 | 1.02 | 0.58 |
| 7.90 | 1.10 | 0.88 |
| 8.00 | 0.84 | 0.68 |

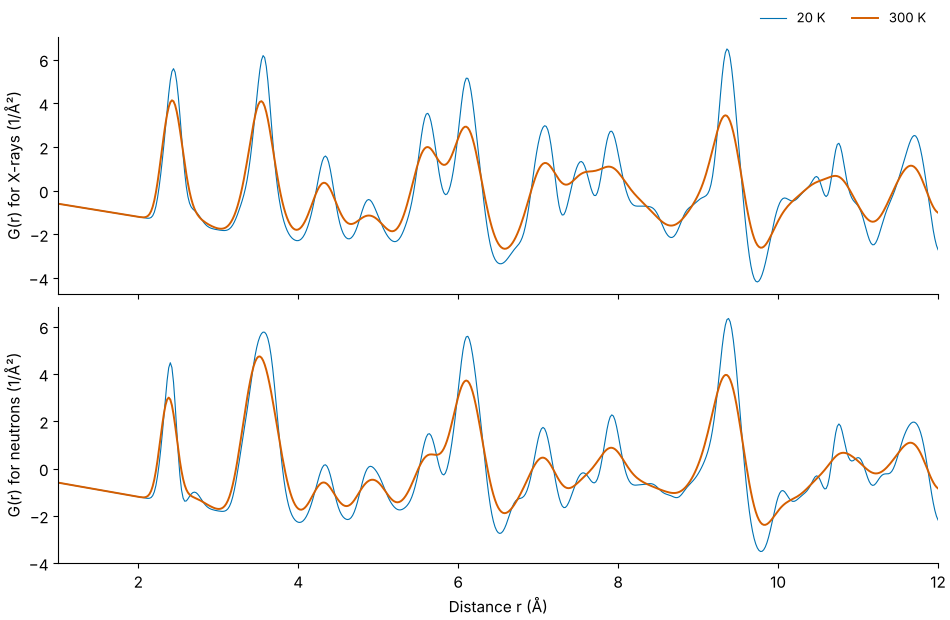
The reduced pair distribution function of S1409 at 20 and 300 K, weighted for X-rays and for neutrons. The peaks' widths come from harmonic vibration alone, with no instrument's blur.

#### Kinetic energies and isotopes

An atom's kinetic energy K is half of its share of every mode's energy, and its mean force constant is its mass times its mean square angular frequency. K exceeds the classical 3kT/2 by an amount that, when hot, goes as the force constant over the mass, so among one element's sites the stiffest draws the heavy isotopes most. Modes too soft to count elsewhere are given their classical energy here. For a nominal isotope one unit heavier than the element's mean mass m, whether or not it has one, ln β = (K/kT − 3/2)/(m + 1), to first order in the mass. For the first site below at 300 K that is (41.853/25.852 − 1.5)/(35.45 + 1) = 3.26×10⁻³. Between two phases at equilibrium the difference of their 1000 ln β is the vibrational part of the fractionation, per thousand. In the heaviest elements the nucleus's size matters more.

| Element | Atoms | Nearest neighbour (Å) | K at 20 K (meV) | K at 300 K | K at 600 K | Force constant (N/m) | 1000 ln β at 300 K | At 600 K |
| --- | --- | --- | --- | --- | --- | --- | --- | --- |
| Cl | 1 | 2.314 | 18.073 | 41.853 | 79.118 | 88 | 3.26 | 0.83 |
| Cl | 1 | 2.371 | 17.197 | 41.644 | 79.012 | 82 | 3.04 | 0.77 |
| Cl | 1 | 2.352 | 17.940 | 41.786 | 79.083 | 86 | 3.19 | 0.81 |
| Cl | 1 | 2.436 | 17.342 | 41.579 | 78.976 | 80 | 2.97 | 0.75 |
| Cl | 1 | 2.445 | 17.573 | 41.659 | 79.017 | 83 | 3.06 | 0.78 |
| Cl | 1 | 2.392 | 18.055 | 41.802 | 79.091 | 87 | 3.21 | 0.81 |
| Cl | 1 | 2.400 | 18.536 | 41.952 | 79.167 | 91 | 3.37 | 0.86 |
| Cl | 1 | 2.358 | 17.343 | 41.592 | 78.983 | 81 | 2.99 | 0.76 |
| Cl | 1 | 2.414 | 17.907 | 41.753 | 79.065 | 85 | 3.16 | 0.80 |
| Cl | 1 | 2.339 | 17.928 | 41.790 | 79.085 | 86 | 3.20 | 0.81 |
| Cl | 1 | 2.287 | 18.126 | 41.940 | 79.165 | 91 | 3.36 | 0.85 |
| Cl | 1 | 2.293 | 17.929 | 41.869 | 79.128 | 89 | 3.28 | 0.83 |
| Cl | 1 | 2.343 | 17.290 | 41.619 | 78.998 | 81 | 3.02 | 0.77 |
| Cl | 1 | 2.391 | 18.136 | 41.833 | 79.106 | 88 | 3.24 | 0.82 |
| Cl | 1 | 2.446 | 17.398 | 41.599 | 78.986 | 81 | 2.99 | 0.76 |
| Cl | 1 | 2.370 | 17.988 | 41.797 | 79.088 | 87 | 3.20 | 0.81 |
| Cl | 1 | 2.404 | 18.262 | 41.864 | 79.122 | 88 | 3.27 | 0.83 |
| Cl | 1 | 2.404 | 18.333 | 41.886 | 79.134 | 89 | 3.30 | 0.84 |
| Cl | 1 | 2.286 | 17.738 | 41.833 | 79.110 | 88 | 3.24 | 0.82 |
| Cl | 1 | 2.279 | 18.421 | 42.051 | 79.223 | 94 | 3.47 | 0.88 |
| Cl | 1 | 2.360 | 18.116 | 41.897 | 79.141 | 90 | 3.31 | 0.84 |
| Cl | 1 | 2.311 | 17.780 | 41.788 | 79.086 | 86 | 3.19 | 0.81 |
| Cl | 1 | 2.344 | 17.192 | 41.564 | 78.969 | 80 | 2.96 | 0.75 |
| Cl | 1 | 2.404 | 18.283 | 41.864 | 79.122 | 88 | 3.27 | 0.83 |
| Cl | 1 | 2.438 | 17.568 | 41.647 | 79.011 | 82 | 3.04 | 0.77 |
| Cl | 1 | 2.418 | 17.665 | 41.685 | 79.031 | 83 | 3.09 | 0.78 |
| Cl | 1 | 2.280 | 17.722 | 41.844 | 79.116 | 88 | 3.25 | 0.83 |
| Cl | 1 | 2.279 | 18.247 | 42.000 | 79.196 | 93 | 3.42 | 0.87 |
| Cl | 1 | 2.392 | 18.129 | 41.831 | 79.105 | 88 | 3.24 | 0.82 |
| Cl | 1 | 2.439 | 17.459 | 41.621 | 78.998 | 81 | 3.02 | 0.76 |
| Cl | 1 | 2.340 | 18.328 | 41.922 | 79.153 | 90 | 3.34 | 0.85 |
| Cl | 1 | 2.407 | 17.594 | 41.647 | 79.011 | 82 | 3.05 | 0.77 |
| Cl | 1 | 2.451 | 17.306 | 41.568 | 78.970 | 80 | 2.96 | 0.75 |
| Cl | 1 | 2.421 | 17.497 | 41.633 | 79.004 | 82 | 3.03 | 0.77 |
| Cl | 1 | 2.410 | 17.758 | 41.704 | 79.040 | 84 | 3.11 | 0.79 |
| Cl | 1 | 2.353 | 18.222 | 41.870 | 79.126 | 89 | 3.28 | 0.83 |
| Mn | 1 | 2.451 | 14.769 | 41.104 | 78.738 | 104 | 1.61 | 0.41 |
| Mn | 1 | 2.478 | 14.610 | 41.021 | 78.695 | 100 | 1.55 | 0.39 |
| Mn | 1 | 2.503 | 14.651 | 41.049 | 78.709 | 101 | 1.57 | 0.40 |
| Mn | 1 | 2.471 | 14.657 | 41.045 | 78.707 | 101 | 1.57 | 0.40 |
| Ni | 1 | 2.367 | 16.093 | 41.357 | 78.865 | 122 | 1.67 | 0.42 |
| Ni | 1 | 2.380 | 16.047 | 41.333 | 78.852 | 121 | 1.66 | 0.42 |
| Ni | 1 | 2.361 | 16.145 | 41.383 | 78.879 | 124 | 1.69 | 0.43 |
| Ni | 1 | 2.391 | 16.186 | 41.387 | 78.881 | 124 | 1.69 | 0.43 |
| Cu | 1 | 2.279 | 14.415 | 41.132 | 78.756 | 122 | 1.41 | 0.36 |
| Cu | 1 | 2.311 | 14.319 | 41.065 | 78.720 | 118 | 1.37 | 0.35 |
| Cu | 1 | 2.287 | 14.539 | 41.144 | 78.762 | 122 | 1.42 | 0.36 |
| Cu | 1 | 2.279 | 14.595 | 41.180 | 78.781 | 124 | 1.44 | 0.37 |
| Zn | 1 | 2.421 | 11.842 | 40.273 | 78.312 | 79 | 0.87 | 0.22 |
| Zn | 1 | 2.437 | 12.029 | 40.328 | 78.340 | 82 | 0.90 | 0.23 |
| Zn | 1 | 2.382 | 11.847 | 40.298 | 78.325 | 80 | 0.89 | 0.22 |
| Zn | 1 | 2.371 | 11.993 | 40.345 | 78.350 | 83 | 0.91 | 0.23 |
| Zn | 1 | 2.360 | 11.955 | 40.336 | 78.345 | 82 | 0.91 | 0.23 |
| Zn | 1 | 2.398 | 11.707 | 40.238 | 78.295 | 77 | 0.85 | 0.22 |

### Limits

As a test, six supercells were drawn from the harmonic phonons' own distribution of displacements, with zero-point motion. This is the rms force that the harmonic constants miss in them, as a share of the whole, at the first of 100, 300 and 600 K where it passes 40%. A large share need not shift an element's mean frequency much.

| T (K) | All atoms of S1409 | Cl | Mn | Ni | Cu | Zn |
| --- | --- | --- | --- | --- | --- | --- |
| 300 | 33% | 32% | 29% | 33% | 29% | 41% |
| 600 | 42% | 41% | 40% | 38% | 40% | 50% |

The motion is harmonic, so the peaks are symmetric. These values have no error bar of their own. The potential has no spins, so magnetic order, its heat capacity and its coupling to the lattice are left out. In S1409 42% of the rms force at 600 K isn't harmonic, so its values at that temperature and above are rough. For Zn in S1409 41% of the rms force isn't harmonic at 300 K, so that element's motion is rough from there. No separate long-range electric term is added to the phonons, so the splitting of longitudinal from transverse optical modes is missing at Γ and rough near it.

## Optical properties of Mn2Zn3Cu2Ni2Cl18 in polymorph S1409

It is one ordered structure, in space group P1.

#### Set-up

The cell has 54 atoms, and these vectors in Å, which fix the axes x, y and z and all fractional coordinates: a₁ = (10.4726, 0.0000, 0.0000); a₂ = (5.2163, 9.3537, 0.0000); a₃ = (0.0110, 4.3087, 11.5705). The ground state is that of r²SCAN+rVV10 in VASP, at 600 eV on a 2×2×2 mesh, with 532 valence electrons. A Hubbard U − J of 1.7 eV on the d shell of Mn, 2.3 eV on the d shell of Ni and 3.3 eV on the d shell of Cu is added, as calculated in VASP for this composition (for Mn chosen within the range tried to match half of HSE06's gap; for Ni and Cu chosen within the range tried to match HSE06's moment), and the structure is kept as it was relaxed, without a U and with the relaxation's own spins. The spins are parallel, as in the relaxation, which need not be the lowest order.

```
       N       E                     dE             d eps       ncg     rms          rms(c)
DAV:   1     0.130900214761E+05    0.13090E+05   -0.22052E+05 15675   0.307E+03
DAV:   2     0.370266546208E+04   -0.93874E+04   -0.84891E+04 15300   0.122E+03
DAV:   3     0.463471268561E+03   -0.32392E+04   -0.29870E+04 19050   0.713E+02
DAV:   4    -0.382251533533E+03   -0.84572E+03   -0.74933E+03 22065   0.470E+02
DAV:   5    -0.563756475525E+03   -0.18150E+03   -0.16769E+03 22005   0.282E+02
DAV:   6    -0.608351355477E+03   -0.44595E+02   -0.43632E+02 22080   0.157E+02    0.620E+01
DAV:   7    -0.472650766150E+03    0.13570E+03   -0.43735E+02 20685   0.235E+02    0.689E+01
DAV:   8    -0.460002848289E+03    0.12648E+02   -0.76163E+01 20370   0.173E+02    0.213E+01
DAV:   9    -0.466587163273E+03   -0.65843E+01   -0.27389E+01 21885   0.544E+01    0.152E+01
DAV:  10    -0.468496517838E+03   -0.19094E+01   -0.11188E+01 21750   0.554E+01    0.812E+00
DAV:  11    -0.469234372490E+03   -0.73785E+00   -0.85400E+00 21855   0.279E+01    0.502E+00
DAV:  12    -0.469662415992E+03   -0.42804E+00   -0.25679E+00 19710   0.261E+01    0.295E+00
DAV:  13    -0.469800540899E+03   -0.13812E+00   -0.65585E-01 21630   0.777E+00    0.182E+00
DAV:  14    -0.469801853831E+03   -0.13129E-02   -0.17494E-01 22065   0.402E+00    0.906E-01
DAV:  15    -0.469807280881E+03   -0.54270E-02   -0.65575E-02 22050   0.216E+00    0.507E-01
DAV:  16    -0.469807144011E+03    0.13687E-03   -0.19404E-02 21240   0.228E+00    0.270E-01
DAV:  17    -0.469807050929E+03    0.93082E-04   -0.77716E-03 22080   0.913E-01    0.149E-01
DAV:  18    -0.469807221351E+03   -0.17042E-03   -0.26845E-03 21465   0.563E-01    0.924E-02
DAV:  19    -0.469807123881E+03    0.97470E-04   -0.99926E-04 19950   0.249E-01    0.500E-02
DAV:  20    -0.469807117193E+03    0.66876E-05   -0.39548E-04 17070   0.273E-01    0.268E-02
DAV:  21    -0.469807144130E+03   -0.26937E-04   -0.12041E-04 12600   0.113E-01    0.190E-02
DAV:  22    -0.469807193115E+03   -0.48984E-04   -0.41660E-05 10365   0.798E-02    0.105E-02
DAV:  23    -0.469807223491E+03   -0.30376E-04   -0.21941E-05  9840   0.660E-02    0.727E-03
DAV:  24    -0.469807243053E+03   -0.19562E-04   -0.21844E-05 10035   0.584E-02    0.593E-03
DAV:  25    -0.469807243284E+03   -0.23143E-06   -0.20187E-05  9765   0.496E-02
   1 F= -.46980724E+03 E0= -.46980724E+03  d E =-.123690E-32  mag=    32.0000
```

Its density was then held while many empty bands were found on other meshes. ε₂ is the sum of the squared dipoles of all the vertical transitions at each energy, broadened by Gaussians of 0.1 eV, since tetrahedra need too much memory in so large a cell. This treats electrons and holes as independent, so it has no excitons, no local fields and no transitions that need a phonon. These are the optical run's main settings.

```
ENCUT = 600
NBANDS = 597
ISMEAR = 0
SIGMA = 0.1
ISPIN = 2
LDAU = True
LDAUL = -1 2 2 2 -1
LDAUU = 0.0 1.7 2.3 3.3 0.0
METAGGA = R2SCAN
LUSE_VDW = True
BPARAM = 11.95
CPARAM = 0.0093
ICHARG = 11
LOPTICS = True
OMEGAMAX = 120
NEDOS = 12001
CSHIFT = 1e-06
```

#### Convergence

On the 1×1×1 mesh VASP's real part begins with the static tensor:

```
  frequency dependent      REAL DIELECTRIC FUNCTION (independent particle, no local field effects) density-density
     E(ev)        X           Y           Z
    0.000000    4.255140    4.055870    3.665965
```

On the 2×2×1 mesh VASP's real part begins with the static tensor:

```
  frequency dependent      REAL DIELECTRIC FUNCTION (independent particle, no local field effects) density-density
     E(ev)        X           Y           Z
    0.000000    4.010116    3.783253    3.629557
```

| Mesh | Distinct points | Bands | Complete to (eV) | Least direct gap (eV) | ε₁(0) along x | Along y | Along z | Mean |
| --- | --- | --- | --- | --- | --- | --- | --- | --- |
| 1×1×1 | 1 | 600 | 23.53 | 1.873 | 4.255 | 4.056 | 3.666 | 3.992 |
| 2×2×1 | 4 | 600 | 23.07 | 1.873 | 4.010 | 3.783 | 3.629 | 3.807 |

A run is complete up to its top band's lowest level, measured from the valence top. VASP rounds the number of bands up to suit its processors, so two meshes can have unlike numbers. The finer mesh is the one used from here on. As a check, the static limit was also summed directly from the dipoles at the mesh's points, as ε = 1 + (8π e²/V) Σ w r²/ΔE, where r² is the squared dipole as a mean over x, y and z, with e² = 14.400 eV Å, V = 1133.42 Å³ and w each point's weight with its spins. That gives 3.807, against 3.808 from VASP. Up to 21 eV, where both runs are complete, this sum is 3.941 on the coarser mesh and 3.751 on the finer. The table shows how this sum and the oscillator strengths build up with the transitions' energy.

| Up to (eV) | ε₁(0) so far | Electrons' worth of strength |
| --- | --- | --- |
| 2 | 1.000 | 0.00 |
| 3 | 1.066 | 0.40 |
| 4 | 1.158 | 1.30 |
| 5 | 1.279 | 3.31 |
| 6 | 1.399 | 6.39 |
| 7 | 1.579 | 12.75 |
| 8 | 1.870 | 26.20 |
| 9 | 2.227 | 47.42 |
| 10 | 2.553 | 71.53 |
| 12 | 3.093 | 125.11 |
| 14 | 3.431 | 171.52 |
| 16 | 3.592 | 200.93 |
| 18 | 3.680 | 221.53 |
| 20 | 3.731 | 236.65 |
| 22 | 3.765 | 248.69 |
| 24 | 3.786 | 257.78 |
| 26 | 3.796 | 262.92 |
| 28 | 3.800 | 265.42 |
| 30 | 3.801 | 265.87 |
| all | 3.807 | 282.14 |

A complete set of bands would give about the cell's 532 electrons, so 250 are missing, all in transitions above 23.07 eV. One electron's strength at the energy ΔE adds (4π e² ħ²/mV)/ΔE² = 1.22 eV²/ΔE² to the static permittivity. So the permittivity here is too low, by at most 250 × 1.22/23.07² = 0.57, and by less as far as those transitions lie higher.

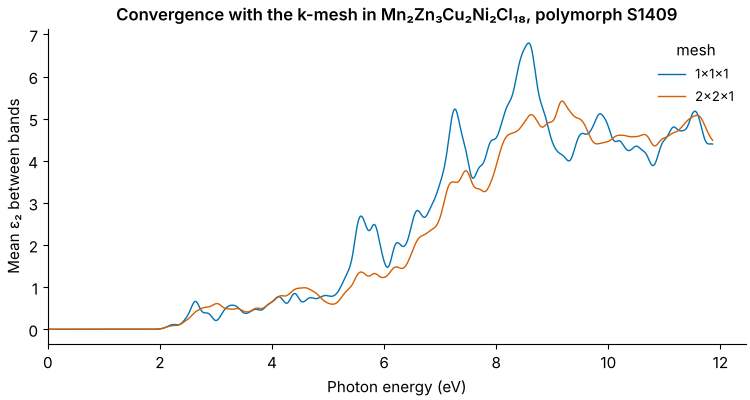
The mean ε₂ of transitions between bands on each k-mesh, as calculated, with no shift and no further smoothing.

#### The gap

The band edges were sought on the finer mesh and in a further run at the held density, at Γ and at the points where the band edges lay without a U. These are VASP's levels in eV round the gap, where the edges and the least direct gap lie.

```
 spin component 1
 k-point     1 :       0.0000    0.0000    0.0000
  band No.  band energies     occupation
    281       2.2665      1.00000
    282       2.3264      1.00000
    283       6.6069      0.00000
    284       6.9833      0.00000
 spin component 2
 k-point     4 :       0.5000    0.5000    0.0000
  band No.  band energies     occupation
    249       1.4901      1.00000
    250       1.5131      1.00000
    251       3.5017      0.00000
    252       3.6398      0.00000
 spin component 2
 k-point     1 :       0.0000    0.0000    0.0000
  band No.  band energies     occupation
    249       1.5336      1.00000
    250       1.6747      1.00000
    251       3.5475      0.00000
    252       3.6756      0.00000
```

So r²SCAN+rVV10+U has the valence top at Γ, spin 1 and the conduction bottom at (0.5, 0.5, 0), spin 2, and its gap is 3.5017 − 2.3264 = 1.175 eV. The least direct gap is 1.873 eV, at Γ, spin 2.

A semilocal functional tends to make gaps too narrow, so the levels were calculated again in the hybrid HSE06, with no U. A gap needs fewer k-points than a spectrum does. It was run at 500 eV on a 2×2×1 mesh, with the points where the band edges lay without a U added at no weight where the mesh lacks them. r²SCAN+U was run first with the same settings and no rVV10, to give the starting orbitals and a gap to compare with.

```
 spin component 1
 k-point     1 :       0.0000    0.0000    0.0000
  band No.  band energies     occupation
    281       2.2673      1.00000
    282       2.3305      1.00000
    283       6.6614      0.00000
    284       7.0129      0.00000
 k-point     2 :       0.5000    0.0000    0.0000
  band No.  band energies     occupation
    281       2.1628      1.00000
    282       2.2617      1.00000
    283       6.8900      0.00000
    284       7.0651      0.00000
 k-point     3 :       0.0000    0.5000    0.0000
  band No.  band energies     occupation
    281       2.2609      1.00000
    282       2.3255      1.00000
    283       6.9769      0.00000
    284       7.0521      0.00000
 k-point     4 :       0.5000    0.5000    0.0000
  band No.  band energies     occupation
    281       2.2010      1.00000
    282       2.2311      1.00000
    283       6.9098      0.00000
    284       7.0776      0.00000
 k-point     5 :       0.3333    0.3333    0.0000
  band No.  band energies     occupation
    281       2.2142      1.00000
    282       2.2540      1.00000
    283       6.9027      0.00000
    284       7.0520      0.00000
 spin component 2
 k-point     1 :       0.0000    0.0000    0.0000
  band No.  band energies     occupation
    249       1.5415      1.00000
    250       1.6787      1.00000
    251       3.5468      0.00000
    252       3.6745      0.00000
 k-point     2 :       0.5000    0.0000    0.0000
  band No.  band energies     occupation
    249       1.4916      1.00000
    250       1.6119      1.00000
    251       3.5115      0.00000
    252       3.6466      0.00000
 k-point     3 :       0.0000    0.5000    0.0000
  band No.  band energies     occupation
    249       1.4316      1.00000
    250       1.4623      1.00000
    251       3.5425      0.00000
    252       3.6785      0.00000
 k-point     4 :       0.5000    0.5000    0.0000
  band No.  band energies     occupation
    249       1.4957      1.00000
    250       1.5209      1.00000
    251       3.5019      0.00000
    252       3.6395      0.00000
 k-point     5 :       0.3333    0.3333    0.0000
  band No.  band energies     occupation
    249       1.5256      1.00000
    250       1.5596      1.00000
    251       3.5131      0.00000
    252       3.6473      0.00000
```

Its gap is 3.5019 − 2.3305 = 1.171 eV, and its least direct gap among these few points 1.868 eV. The hybrid then took these settings and cycles.

```
ENCUT = 500
NBANDS = 304
ISPIN = 2
GGA = PE
LHFCALC = True
HFSCREEN = 0.20787
PRECFOCK = Fast
```

```
       N       E                     dE             d eps       ncg     rms          rms(c)
DAV:   1    -0.257814308471E+03   -0.25781E+03   -0.48582E+00 10240   0.398E+01    0.325E+00
DAV:   2    -0.258016177483E+03   -0.20187E+00   -0.21384E+00 11968   0.103E+01    0.359E+00
DAV:   3    -0.258018893718E+03   -0.27162E-02   -0.19547E-01 10640   0.732E+00    0.315E+00
DAV:   4    -0.258030905848E+03   -0.12012E-01   -0.10226E-01 10480   0.246E+00    0.247E+00
DAV:   5    -0.258031493272E+03   -0.58742E-03   -0.17052E-02  8976   0.215E+00    0.183E+00
DAV:   6    -0.258030532009E+03    0.96126E-03   -0.37248E-03  5264   0.155E+00    0.138E+00
DAV:   7    -0.258030469643E+03    0.62366E-04   -0.33423E-03  5136   0.677E-01
   1 F= -.25803047E+03 E0= -.25803047E+03  d E =-.207018E-21  mag=    32.0000
```

These are its levels at every point that was run.

```
 spin component 1
 k-point     1 :       0.0000    0.0000    0.0000
  band No.  band energies     occupation
    281       1.6362      1.00000
    282       1.6926      1.00000
    283       6.9147      0.00000
    284       7.3999      0.00000
 k-point     2 :       0.5000    0.0000    0.0000
  band No.  band energies     occupation
    281       1.5164      1.00000
    282       1.6128      1.00000
    283       7.2597      0.00000
    284       7.4353      0.00000
 k-point     3 :       0.0000    0.5000    0.0000
  band No.  band energies     occupation
    281       1.6283      1.00000
    282       1.6874      1.00000
    283       7.3588      0.00000
    284       7.4364      0.00000
 k-point     4 :       0.5000    0.5000    0.0000
  band No.  band energies     occupation
    281       1.5535      1.00000
    282       1.5765      1.00000
    283       7.2811      0.00000
    284       7.4691      0.00000
 k-point     5 :       0.3333    0.3333    0.0000
  band No.  band energies     occupation
    281       1.5697      1.00000
    282       1.6027      1.00000
    283       7.2459      0.00000
    284       7.4161      0.00000
 spin component 2
 k-point     1 :       0.0000    0.0000    0.0000
  band No.  band energies     occupation
    249       0.9483      1.00000
    250       1.0961      1.00000
    251       3.8914      0.00000
    252       4.0281      0.00000
 k-point     2 :       0.5000    0.0000    0.0000
  band No.  band energies     occupation
    249       0.8982      1.00000
    250       1.0287      1.00000
    251       3.8517      0.00000
    252       3.9961      0.00000
 k-point     3 :       0.0000    0.5000    0.0000
  band No.  band energies     occupation
    249       0.8187      1.00000
    250       0.8602      1.00000
    251       3.8870      0.00000
    252       4.0294      0.00000
 k-point     4 :       0.5000    0.5000    0.0000
  band No.  band energies     occupation
    249       0.8934      1.00000
    250       0.9263      1.00000
    251       3.8420      0.00000
    252       3.9863      0.00000
 k-point     5 :       0.3333    0.3333    0.0000
  band No.  band energies     occupation
    249       0.9314      1.00000
    250       0.9667      1.00000
    251       3.8543      0.00000
    252       3.9958      0.00000
```

The valence top lies at Γ in spin 1 and the conduction bottom at (0.5, 0.5, 0) in spin 2, so the gap is 3.8420 − 1.6926 = 2.149 eV. Among these points the least direct gap is 2.795 eV, at Γ. At the same settings the hybrid thus changes the gap by +0.978 eV. Those settings, with no rVV10, a lower cutoff and fewer points, take the gap from r²SCAN+rVV10+U's 1.175 to 1.171 eV, which no error bar here covers. Against the gap of the spectrum's own bands, HSE06's lies 2.1494 − 1.1753 = 0.9741 eV higher. Moving all their empty levels up by that puts their least direct gap at 1.873 + 0.974 = 2.85 eV.

HSE06's gap in this composition was used in choosing U, so the two gaps aren't independent.

These are the gaps within each spin, from the levels of those two runs.

| Spin | r²SCAN+U (eV) | HSE06 (eV) | Change |
| --- | --- | --- | --- |
| 1 | 4.331 | 5.222 | +0.891 |
| 2 | 1.823 | 2.745 | +0.922 |

For an error bar both were run again on a 1×1×1 mesh. First r²SCAN+U, then HSE06:

```
 spin component 1
 k-point     1 :       0.0000    0.0000    0.0000
  band No.  band energies     occupation
    281       2.2760      1.00000
    282       2.3390      1.00000
    283       6.6676      0.00000
    284       7.0150      0.00000
 spin component 2
 k-point     2 :       0.3333    0.3333    0.0000
  band No.  band energies     occupation
    249       1.5486      1.00000
    250       1.5845      1.00000
    251       3.5165      0.00000
    252       3.6566      0.00000
```

```
 spin component 1
 k-point     1 :       0.0000    0.0000    0.0000
  band No.  band energies     occupation
    281       1.6352      1.00000
    282       1.6937      1.00000
    283       6.9368      0.00000
    284       7.4100      0.00000
 spin component 2
 k-point     2 :       0.3333    0.3333    0.0000
  band No.  band energies     occupation
    249       0.9476      1.00000
    250       0.9840      1.00000
    251       3.8536      0.00000
    252       4.0022      0.00000
```

Here the gaps are 3.5165 − 2.3390 = 1.178 eV and 3.8536 − 1.6937 = 2.160 eV, so the hybrid's change is +0.982 eV. HSE06's gaps on the two meshes differ by |2.1494 − 2.1599| = 0.0105 eV.

Spin–orbit coupling was left out, since without a U no p, d or f shell of arsenic or a heavier element makes up 5% of either band edge.

#### Which transitions are allowed

A transition's oscillator strength along an axis is f = ΔE |r|² / (ħ²/2m), with r the dipole between its two states, read from VASP's file WAVEDER. It is added up over degenerate levels, for one spin. ħ²/2m is 3.810 eV Å². Here and below, physical constants are CODATA's. V1 is the highest filled band and C1 the lowest empty one. Here a transition counts as allowed if f reaches 0.05 along some axis, as forbidden if it stays under 0.001, and as weak in between. These are the lowest at the points of the further run, among those from at most the 11 highest filled bands to at most the 7 lowest empty ones, with r²SCAN+rVV10+U's own energies.

At Γ:

| ΔE (eV) | Spin | From | To | r² along x, y, z (Å²) | f along x | f along y | f along z | Kind |
| --- | --- | --- | --- | --- | --- | --- | --- | --- |
| 1.873 | 2 | V1 (Cl p 55% and Cu d 41%) | C1 (Cu d 79% and Cl p 19%) | 0.0000, 0.0000, 0.0001 | 0.0000 | 0.0000 | 0.0000 | forbidden |
| 2.001 | 2 | V1 (Cl p 55% and Cu d 41%) | C2 (Cu d 79% and Cl p 19%) | 0.0000, 0.0000, 0.0001 | 0.0000 | 0.0000 | 0.0001 | forbidden |
| 2.012 | 2 | V1 (Cl p 55% and Cu d 41%) | C3 (Cu d 79% and Cl p 19%) | 0.0020, 0.0002, 0.0000 | 0.0011 | 0.0001 | 0.0000 | weak |
| 2.014 | 2 | V2 (Cl p 56% and Cu d 37%) | C1 (Cu d 79% and Cl p 19%) | 0.0001, 0.0002, 0.0000 | 0.0000 | 0.0001 | 0.0000 | forbidden |
| 2.058 | 2 | V1 (Cl p 55% and Cu d 41%) | C4 (Cu d 78% and Cl p 20%) | 0.0000, 0.0000, 0.0000 | 0.0000 | 0.0000 | 0.0000 | forbidden |
| 2.091 | 2 | V3 (Cl p 54% and Cu d 37%) | C1 (Cu d 79% and Cl p 19%) | 0.0000, 0.0004, 0.0009 | 0.0000 | 0.0002 | 0.0005 | forbidden |
| 2.123 | 2 | V4 (Cl p 53% and Cu d 42%) | C1 (Cu d 79% and Cl p 19%) | 0.0052, 0.0006, 0.0044 | 0.0029 | 0.0003 | 0.0024 | weak |
| 2.142 | 2 | V2 (Cl p 56% and Cu d 37%) | C2 (Cu d 79% and Cl p 19%) | 0.0000, 0.0005, 0.0011 | 0.0000 | 0.0003 | 0.0006 | forbidden |
| 2.154 | 2 | V2 (Cl p 56% and Cu d 37%) | C3 (Cu d 79% and Cl p 19%) | 0.0135, 0.0048, 0.0146 | 0.0076 | 0.0027 | 0.0083 | weak |
| 2.199 | 2 | V2 (Cl p 56% and Cu d 37%) | C4 (Cu d 78% and Cl p 20%) | 0.0034, 0.0006, 0.0029 | 0.0020 | 0.0004 | 0.0017 | weak |
| 2.219 | 2 | V3 (Cl p 54% and Cu d 37%) | C2 (Cu d 79% and Cl p 19%) | 0.0000, 0.0000, 0.0000 | 0.0000 | 0.0000 | 0.0000 | forbidden |
| 2.231 | 2 | V3 (Cl p 54% and Cu d 37%) | C3 (Cu d 79% and Cl p 19%) | 0.0026, 0.0260, 0.0008 | 0.0015 | 0.0152 | 0.0005 | weak |

At (0.333, 0.333, 0):

| ΔE (eV) | Spin | From | To | r² along x, y, z (Å²) | f along x | f along y | f along z | Kind |
| --- | --- | --- | --- | --- | --- | --- | --- | --- |
| 1.958 | 2 | V1 (Cl p 55% and Cu d 40%) | C1 (Cu d 80% and Cl p 18%) | 0.0042, 0.0076, 0.0034 | 0.0022 | 0.0039 | 0.0017 | weak |
| 1.996 | 2 | V2 (Cl p 55% and Cu d 38%) | C1 (Cu d 80% and Cl p 18%) | 0.0036, 0.0046, 0.0001 | 0.0019 | 0.0024 | 0.0000 | weak |
| 2.044 | 2 | V3 (Cl p 50% and Cu d 43%) | C1 (Cu d 80% and Cl p 18%) | 0.0005, 0.0008, 0.0003 | 0.0003 | 0.0004 | 0.0002 | forbidden |
| 2.093 | 2 | V1 (Cl p 55% and Cu d 40%) | C2 (Cu d 79% and Cl p 19%) | 0.0031, 0.0026, 0.0001 | 0.0017 | 0.0014 | 0.0001 | weak |
| 2.093 | 2 | V4 (Cl p 57% and Cu d 37%) | C1 (Cu d 80% and Cl p 18%) | 0.0031, 0.0005, 0.0046 | 0.0017 | 0.0003 | 0.0025 | weak |
| 2.111 | 2 | V1 (Cl p 55% and Cu d 40%) | C3 (Cu d 80% and Cl p 19%) | 0.0048, 0.0098, 0.0000 | 0.0027 | 0.0054 | 0.0000 | weak |
| 2.130 | 2 | V2 (Cl p 55% and Cu d 38%) | C2 (Cu d 79% and Cl p 19%) | 0.0003, 0.0016, 0.0003 | 0.0001 | 0.0009 | 0.0002 | forbidden |
| 2.135 | 2 | V1 (Cl p 55% and Cu d 40%) | C4 (Cu d 79% and Cl p 19%) | 0.0149, 0.0214, 0.0004 | 0.0083 | 0.0120 | 0.0002 | weak |
| 2.148 | 2 | V2 (Cl p 55% and Cu d 38%) | C3 (Cu d 80% and Cl p 19%) | 0.0022, 0.0011, 0.0020 | 0.0013 | 0.0006 | 0.0011 | weak |
| 2.172 | 2 | V2 (Cl p 55% and Cu d 38%) | C4 (Cu d 79% and Cl p 19%) | 0.0094, 0.0031, 0.0122 | 0.0054 | 0.0018 | 0.0069 | weak |
| 2.179 | 2 | V3 (Cl p 50% and Cu d 43%) | C2 (Cu d 79% and Cl p 19%) | 0.0007, 0.0003, 0.0000 | 0.0004 | 0.0002 | 0.0000 | forbidden |
| 2.196 | 2 | V3 (Cl p 50% and Cu d 43%) | C3 (Cu d 80% and Cl p 19%) | 0.0015, 0.0062, 0.0003 | 0.0008 | 0.0036 | 0.0002 | weak |

The lowest transition, at Γ, goes from Cl p 55% and Cu d 41% to Cu d 79% and Cl p 19%. It is forbidden. None of the transitions listed is allowed.

#### The spectrum

These are rows of VASP's imaginary part, every 0.1 eV and then every 0.5, on the 2×2×1 mesh, from just under the gap, before any shift.

```
  frequency dependent IMAGINARY DIELECTRIC FUNCTION (independent particle, no local field effects) density-density
     E(ev)      X         Y         Z
    1.600000    0.000000    0.000000    0.000000
    1.700000    0.000002    0.000001    0.000002
    1.800000    0.000078    0.000038    0.000045
    1.900000    0.001574    0.001009    0.001063
    2.000000    0.012769    0.007760    0.011946
    2.100000    0.047357    0.033594    0.049664
    2.200000    0.078733    0.103178    0.065326
    2.300000    0.098606    0.127459    0.045228
    2.400000    0.230577    0.104048    0.096844
    2.500000    0.447695    0.127214    0.159506
    2.600000    0.667486    0.235325    0.211099
    2.700000    0.718524    0.351518    0.314238
    2.800000    0.757991    0.397999    0.397800
    2.900000    0.829679    0.364610    0.446935
    3.000000    1.063071    0.311728    0.441309
    3.100000    1.018207    0.272177    0.372168
    3.200000    0.853412    0.244204    0.371818
    3.300000    0.804003    0.243933    0.390943
    3.400000    0.925330    0.208316    0.332450
    3.500000    0.716904    0.226034    0.329566
    3.600000    0.619504    0.239831    0.408364
    3.700000    0.700604    0.296665    0.489857
    3.800000    0.646150    0.340102    0.486129
    3.900000    0.757592    0.423214    0.483218
    4.000000    0.874505    0.548183    0.512901
    4.100000    1.064236    0.626994    0.572538
    4.200000    1.034889    0.657988    0.671157
    4.300000    1.063560    0.739186    0.719781
    4.400000    1.223520    0.855344    0.761745
    4.500000    1.363212    0.865609    0.699466
    4.600000    1.356620    0.871521    0.732174
    4.700000    1.104177    0.901175    0.775363
    4.800000    0.959445    0.856027    0.697927
    4.900000    0.888179    0.662631    0.579638
    5.000000    0.794657    0.567034    0.494848
    5.100000    0.705836    0.564426    0.518651
    5.200000    0.724247    0.647738    0.691962
    5.300000    0.877344    0.793068    0.948670
    5.400000    1.000646    0.905388    1.079161
    5.500000    1.247491    1.146083    1.312630
    5.600000    1.357918    1.437258    1.280589
    5.700000    1.471004    1.354666    1.007681
    5.800000    1.753768    1.191848    1.010930
    5.900000    1.497484    1.140388    1.179996
    6.000000    1.286577    1.294538    1.115124
    6.100000    1.446271    1.368357    1.214201
    6.200000    1.625078    1.447521    1.337615
    6.300000    1.575005    1.443462    1.313192
    6.400000    1.748970    1.652643    1.227392
    6.500000    2.266259    2.081251    1.189834
    6.600000    2.758242    2.415711    1.213782
    6.700000    2.915129    2.476809    1.316468
    6.800000    2.781380    2.621442    1.540951
    6.900000    2.698634    2.815939    1.708608
    7.000000    2.940958    2.926714    2.146283
    7.100000    3.290955    3.589397    2.692563
    7.200000    3.244936    4.300176    2.910674
    7.300000    3.613856    4.032835    2.767769
    7.400000    4.494547    3.904491    2.591167
    7.500000    4.535356    4.046933    2.558555
    7.600000    3.793921    3.741793    2.702699
    7.700000    3.558436    3.631549    2.806771
    7.800000    3.472447    3.605082    2.695796
    7.900000    3.491278    4.109851    2.830172
    8.000000    4.002195    4.640033    3.047140
    8.100000    4.577081    5.291697    3.092276
    8.200000    5.175453    5.769418    2.904813
    8.300000    5.488072    5.559803    2.961595
    8.400000    5.487356    5.281125    3.383018
    8.500000    5.402438    5.707614    3.662944
    8.600000    5.314337    6.073087    3.912962
    8.700000    5.305306    5.399838    4.321159
    8.800000    5.060003    4.633621    4.709324
    8.900000    4.863865    4.622737    5.137874
    9.000000    4.711007    4.617919    5.448994
    9.100000    5.070994    5.102376    5.551115
    9.200000    5.210358    5.236260    5.772328
    9.300000    5.020122    4.832679    5.735454
    9.400000    4.803214    4.990971    5.313986
    9.500000    4.760385    4.908668    5.285031
    9.600000    4.676702    4.774740    4.954566
    9.700000    4.613974    4.526175    4.366929
    9.800000    4.696812    4.339854    4.125120
    9.900000    4.773714    4.290379    4.215464
   10.000000    4.793306    4.189231    4.394902
   10.100000    4.835241    4.198571    4.658433
   10.200000    4.640035    4.122349    5.054866
   10.300000    4.516440    4.168272    5.090339
   10.400000    4.562641    4.350700    4.800060
   10.500000    4.523453    4.301395    4.903780
   10.600000    4.345143    4.279352    5.224951
   10.700000    4.355125    4.159131    5.205453
   10.800000    4.358780    4.037851    4.718695
   10.900000    4.453753    4.118395    4.729103
   11.000000    4.709742    4.153510    4.760185
   11.100000    4.896443    4.136741    4.825966
   11.200000    4.811764    4.171057    5.058132
   11.300000    4.824533    4.268143    5.278702
   11.400000    4.988813    4.483997    5.360827
   11.500000    4.981701    4.652801    5.480242
   11.600000    4.845830    4.744869    5.621593
   11.700000    4.769475    4.615013    5.340016
   11.800000    4.516874    4.451769    4.865905
   12.000000    4.238244    4.216689    4.667880
   12.500000    3.707490    3.914712    3.538460
   13.000000    3.242126    3.235472    3.329710
   13.500000    3.244651    3.182217    3.239709
   14.000000    2.519039    2.632978    3.048834
   14.500000    2.138178    2.202561    2.298072
   15.000000    1.729266    1.804268    1.626613
   15.500000    1.585299    1.530100    1.543229
   16.000000    1.396662    1.382598    1.465642
   16.500000    1.228541    1.262633    1.347404
   17.000000    1.058814    1.185960    1.275602
   17.500000    0.967260    1.024465    1.110629
   18.000000    0.845284    0.890422    0.971405
   18.500000    0.875957    0.837447    0.902281
   19.000000    0.765295    0.738437    0.778231
   19.500000    0.672768    0.640606    0.716251
   20.000000    0.621868    0.615715    0.663995
   20.500000    0.587483    0.662747    0.671383
   21.000000    0.460575    0.488668    0.592203
   21.500000    0.433243    0.513274    0.513282
   22.000000    0.445906    0.505911    0.465857
   22.500000    0.424200    0.487077    0.414839
   23.000000    0.369343    0.365493    0.392281
```

Every transition under 30 eV was moved up by the 0.974 eV that brings the gap to HSE06's, with its dipole kept, and ε₁ was found again. That takes the mean static permittivity from 3.81 to 3.52, with principal values from 3.36 to 3.68.

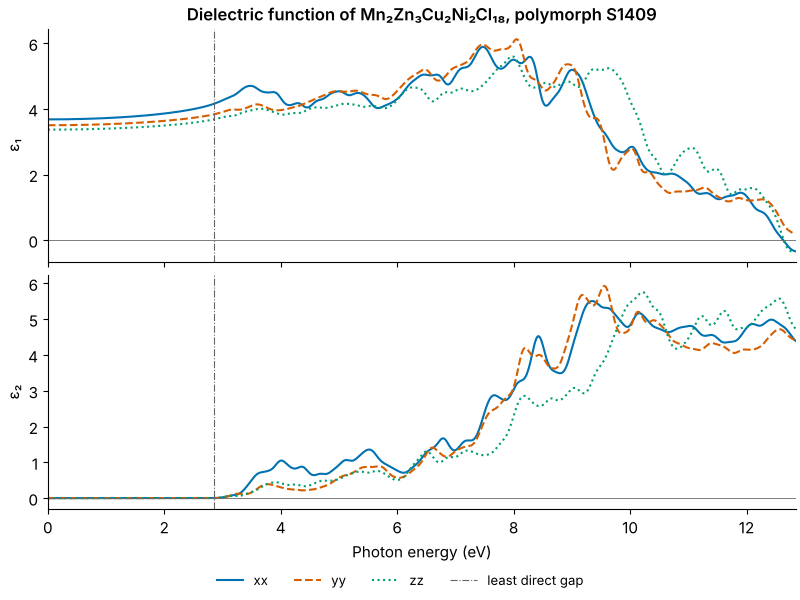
The real (top) and imaginary (bottom) diagonal parts of the dielectric tensor from independent transitions in r²SCAN+rVV10+U, moved up by 0.97 eV to HSE06's gap, smoothed by 0.05 eV.

The table gives the tensor that results, in the axes above, each value as a mean over 0.02 eV. The complex index is n + ik = √ε, the absorption coefficient is α = 4πk/λ, and the reflectance face on is |(√ε − 1)/(√ε + 1)|². In the table n, k and α are those of the mean of the tensor's diagonal, and R is the mean over its three principal polarisations.

| Energy (eV) | ε₁ xx | ε₁ yy | ε₁ zz | ε₁ xy | ε₁ xz | ε₁ yz | ε₂ xx | ε₂ yy | ε₂ zz | ε₂ xy | ε₂ xz | ε₂ yz | n | k | α (1/µm) | R (%) |
| --- | --- | --- | --- | --- | --- | --- | --- | --- | --- | --- | --- | --- | --- | --- | --- | --- |
| 0.0 | 3.68 | 3.50 | 3.37 | -0.01 | -0.01 | -0.03 | 0.00 | 0.00 | 0.00 | 0.00 | 0.00 | 0.00 | 1.876 | 0.000 | 0.00 | 9.3 |
| 0.5 | 3.69 | 3.51 | 3.38 | -0.01 | -0.01 | -0.04 | 0.00 | 0.00 | 0.00 | 0.00 | 0.00 | 0.00 | 1.878 | 0.000 | 0.00 | 9.3 |
| 1.0 | 3.72 | 3.53 | 3.40 | -0.01 | -0.01 | -0.04 | 0.00 | 0.00 | 0.00 | 0.00 | 0.00 | 0.00 | 1.884 | 0.000 | 0.00 | 9.4 |
| 1.5 | 3.77 | 3.57 | 3.44 | -0.01 | -0.01 | -0.04 | 0.00 | 0.00 | 0.00 | 0.00 | 0.00 | 0.00 | 1.896 | 0.000 | 0.00 | 9.6 |
| 1.9 | 3.84 | 3.62 | 3.48 | -0.01 | -0.01 | -0.04 | 0.00 | 0.00 | 0.00 | 0.00 | 0.00 | 0.00 | 1.910 | 0.000 | 0.00 | 9.8 |
| 2.0 | 3.86 | 3.64 | 3.49 | -0.01 | -0.01 | -0.05 | 0.00 | 0.00 | 0.00 | 0.00 | 0.00 | 0.00 | 1.914 | 0.000 | 0.00 | 9.8 |
| 2.1 | 3.88 | 3.65 | 3.51 | -0.01 | -0.01 | -0.05 | 0.00 | 0.00 | 0.00 | 0.00 | 0.00 | 0.00 | 1.918 | 0.000 | 0.00 | 9.9 |
| 2.2 | 3.91 | 3.67 | 3.52 | -0.01 | -0.01 | -0.05 | 0.00 | 0.00 | 0.00 | 0.00 | 0.00 | 0.00 | 1.923 | 0.000 | 0.00 | 10.0 |
| 2.3 | 3.93 | 3.69 | 3.54 | -0.01 | -0.02 | -0.05 | 0.00 | 0.00 | 0.00 | 0.00 | 0.00 | 0.00 | 1.929 | 0.000 | 0.00 | 10.1 |
| 2.4 | 3.96 | 3.71 | 3.56 | -0.01 | -0.02 | -0.05 | 0.00 | 0.00 | 0.00 | 0.00 | 0.00 | 0.00 | 1.935 | 0.000 | 0.00 | 10.1 |
| 2.5 | 3.99 | 3.73 | 3.58 | -0.01 | -0.02 | -0.05 | 0.00 | 0.00 | 0.00 | 0.00 | 0.00 | 0.00 | 1.941 | 0.000 | 0.00 | 10.2 |
| 2.6 | 4.03 | 3.75 | 3.60 | -0.01 | -0.02 | -0.06 | 0.00 | 0.00 | 0.00 | 0.00 | 0.00 | 0.00 | 1.949 | 0.000 | 0.00 | 10.3 |
| 2.7 | 4.07 | 3.78 | 3.63 | -0.01 | -0.02 | -0.06 | 0.00 | 0.00 | 0.00 | 0.00 | 0.00 | 0.00 | 1.957 | 0.000 | 0.00 | 10.5 |
| 2.8 | 4.12 | 3.81 | 3.66 | -0.01 | -0.02 | -0.06 | 0.00 | 0.00 | 0.00 | 0.00 | 0.00 | 0.00 | 1.966 | 0.000 | 0.00 | 10.6 |
| 2.9 | 4.19 | 3.85 | 3.70 | 0.00 | -0.02 | -0.07 | 0.00 | 0.00 | 0.00 | 0.00 | 0.00 | 0.00 | 1.978 | 0.001 | 0.02 | 10.8 |
| 3.0 | 4.26 | 3.91 | 3.75 | 0.01 | -0.03 | -0.07 | 0.02 | 0.01 | 0.02 | 0.01 | 0.01 | 0.01 | 1.993 | 0.004 | 0.12 | 11.0 |
| 3.1 | 4.34 | 3.97 | 3.78 | 0.01 | -0.04 | -0.09 | 0.06 | 0.05 | 0.06 | 0.04 | 0.00 | 0.01 | 2.007 | 0.014 | 0.43 | 11.2 |
| 3.2 | 4.41 | 3.99 | 3.79 | -0.02 | -0.03 | -0.09 | 0.08 | 0.12 | 0.06 | 0.07 | -0.01 | 0.00 | 2.015 | 0.021 | 0.69 | 11.3 |
| 3.3 | 4.55 | 3.97 | 3.86 | -0.07 | -0.03 | -0.11 | 0.12 | 0.12 | 0.05 | 0.06 | -0.01 | 0.01 | 2.031 | 0.024 | 0.81 | 11.6 |
| 3.4 | 4.69 | 4.02 | 3.93 | -0.10 | -0.04 | -0.14 | 0.29 | 0.11 | 0.12 | 0.04 | -0.01 | 0.00 | 2.052 | 0.042 | 1.43 | 11.9 |
| 3.5 | 4.72 | 4.11 | 3.95 | -0.12 | -0.05 | -0.15 | 0.50 | 0.15 | 0.17 | 0.02 | -0.03 | -0.03 | 2.065 | 0.065 | 2.32 | 12.1 |
| 3.6 | 4.62 | 4.15 | 4.00 | -0.15 | -0.03 | -0.20 | 0.71 | 0.27 | 0.24 | -0.03 | -0.04 | -0.05 | 2.066 | 0.098 | 3.57 | 12.2 |
| 3.7 | 4.51 | 4.10 | 4.01 | -0.15 | -0.03 | -0.20 | 0.72 | 0.38 | 0.34 | -0.10 | -0.02 | -0.15 | 2.054 | 0.117 | 4.39 | 12.0 |
| 3.8 | 4.49 | 4.00 | 3.95 | -0.08 | -0.06 | -0.13 | 0.76 | 0.40 | 0.42 | -0.17 | -0.02 | -0.19 | 2.041 | 0.129 | 4.96 | 11.9 |
| 3.9 | 4.54 | 3.95 | 3.89 | 0.00 | -0.07 | -0.09 | 0.88 | 0.35 | 0.45 | -0.14 | -0.07 | -0.22 | 2.036 | 0.137 | 5.43 | 11.9 |
| 4.0 | 4.33 | 3.96 | 3.82 | 0.02 | -0.02 | 0.00 | 1.10 | 0.30 | 0.43 | -0.11 | -0.12 | -0.20 | 2.016 | 0.151 | 6.12 | 11.7 |
| 4.1 | 4.11 | 3.99 | 3.84 | 0.04 | 0.03 | 0.01 | 0.96 | 0.26 | 0.36 | -0.09 | -0.10 | -0.13 | 1.998 | 0.131 | 5.45 | 11.3 |
| 4.2 | 4.12 | 4.05 | 3.88 | 0.02 | 0.06 | -0.01 | 0.82 | 0.24 | 0.38 | -0.07 | -0.08 | -0.12 | 2.008 | 0.120 | 5.12 | 11.4 |
| 4.3 | 4.21 | 4.08 | 3.86 | 0.03 | 0.09 | 0.00 | 0.84 | 0.23 | 0.37 | -0.09 | -0.02 | -0.14 | 2.016 | 0.119 | 5.20 | 11.5 |
| 4.4 | 4.06 | 4.16 | 3.91 | 0.05 | 0.03 | 0.03 | 0.90 | 0.21 | 0.32 | -0.10 | 0.04 | -0.12 | 2.014 | 0.119 | 5.29 | 11.5 |
| 4.5 | 4.05 | 4.23 | 4.01 | 0.10 | -0.03 | 0.01 | 0.66 | 0.23 | 0.35 | -0.07 | 0.00 | -0.09 | 2.027 | 0.103 | 4.68 | 11.6 |
| 4.6 | 4.24 | 4.31 | 4.05 | 0.10 | 0.00 | 0.02 | 0.64 | 0.25 | 0.43 | -0.01 | -0.01 | -0.09 | 2.053 | 0.107 | 4.98 | 12.0 |
| 4.7 | 4.28 | 4.39 | 4.04 | 0.07 | -0.05 | 0.01 | 0.70 | 0.31 | 0.50 | 0.02 | 0.02 | -0.06 | 2.061 | 0.122 | 5.80 | 12.2 |
| 4.8 | 4.39 | 4.46 | 4.03 | 0.05 | -0.09 | -0.04 | 0.65 | 0.35 | 0.48 | 0.00 | -0.08 | -0.08 | 2.076 | 0.119 | 5.81 | 12.4 |
| 4.9 | 4.51 | 4.54 | 4.08 | 0.07 | -0.02 | -0.01 | 0.79 | 0.46 | 0.49 | 0.04 | -0.14 | -0.12 | 2.096 | 0.139 | 6.88 | 12.7 |
| 5.0 | 4.56 | 4.55 | 4.13 | 0.01 | 0.04 | 0.00 | 0.91 | 0.58 | 0.53 | 0.06 | -0.15 | -0.08 | 2.106 | 0.160 | 8.10 | 12.9 |
| 5.1 | 4.47 | 4.52 | 4.17 | -0.02 | 0.15 | -0.06 | 1.10 | 0.64 | 0.61 | 0.05 | -0.15 | -0.10 | 2.103 | 0.186 | 9.60 | 13.0 |
| 5.2 | 4.40 | 4.54 | 4.14 | -0.07 | 0.23 | -0.06 | 1.02 | 0.67 | 0.68 | -0.01 | -0.01 | -0.16 | 2.096 | 0.189 | 9.94 | 12.9 |
| 5.3 | 4.50 | 4.57 | 4.13 | 0.03 | 0.14 | -0.02 | 1.10 | 0.77 | 0.73 | -0.08 | 0.13 | -0.21 | 2.108 | 0.205 | 11.01 | 13.1 |
| 5.4 | 4.46 | 4.51 | 4.06 | 0.06 | 0.00 | 0.06 | 1.26 | 0.87 | 0.75 | 0.04 | 0.12 | -0.20 | 2.097 | 0.229 | 12.52 | 13.0 |
| 5.5 | 4.30 | 4.44 | 4.08 | -0.04 | -0.03 | 0.06 | 1.38 | 0.87 | 0.70 | 0.05 | 0.02 | -0.20 | 2.080 | 0.236 | 13.14 | 12.9 |
| 5.6 | 4.05 | 4.43 | 4.11 | -0.05 | 0.04 | 0.12 | 1.31 | 0.87 | 0.76 | -0.04 | 0.01 | -0.21 | 2.062 | 0.237 | 13.43 | 12.6 |
| 5.7 | 4.02 | 4.39 | 4.04 | 0.02 | 0.02 | 0.17 | 1.06 | 0.91 | 0.76 | -0.05 | 0.05 | -0.17 | 2.048 | 0.222 | 12.82 | 12.3 |
| 5.8 | 4.11 | 4.27 | 4.01 | 0.01 | 0.01 | 0.21 | 0.95 | 0.80 | 0.67 | 0.00 | 0.05 | -0.12 | 2.042 | 0.198 | 11.63 | 12.1 |
| 5.9 | 4.18 | 4.37 | 4.09 | -0.01 | -0.03 | 0.19 | 0.86 | 0.62 | 0.55 | -0.03 | 0.07 | -0.04 | 2.059 | 0.164 | 9.84 | 12.3 |
| 6.0 | 4.30 | 4.54 | 4.27 | 0.01 | -0.06 | 0.15 | 0.77 | 0.56 | 0.49 | -0.03 | 0.03 | -0.01 | 2.096 | 0.145 | 8.82 | 12.7 |
| 6.1 | 4.49 | 4.75 | 4.49 | 0.01 | -0.07 | 0.10 | 0.69 | 0.58 | 0.55 | -0.03 | -0.01 | -0.01 | 2.144 | 0.142 | 8.76 | 13.4 |
| 6.2 | 4.75 | 4.92 | 4.66 | 0.02 | -0.05 | 0.11 | 0.76 | 0.68 | 0.76 | -0.03 | -0.04 | -0.05 | 2.192 | 0.168 | 10.53 | 14.2 |
| 6.3 | 4.88 | 5.04 | 4.65 | 0.01 | -0.06 | 0.13 | 0.91 | 0.82 | 0.98 | -0.02 | -0.06 | -0.03 | 2.214 | 0.204 | 13.02 | 14.6 |
| 6.4 | 5.03 | 5.15 | 4.64 | 0.00 | -0.01 | 0.14 | 1.06 | 0.95 | 1.15 | -0.02 | -0.12 | -0.02 | 2.235 | 0.235 | 15.24 | 15.0 |
| 6.5 | 5.05 | 5.24 | 4.43 | -0.02 | 0.05 | 0.12 | 1.30 | 1.24 | 1.36 | -0.06 | -0.10 | 0.02 | 2.234 | 0.291 | 19.15 | 15.2 |
| 6.6 | 5.01 | 4.99 | 4.19 | 0.07 | 0.10 | 0.11 | 1.38 | 1.46 | 1.19 | -0.11 | -0.07 | -0.01 | 2.196 | 0.306 | 20.45 | 14.8 |
| 6.7 | 5.08 | 4.84 | 4.31 | 0.15 | 0.12 | 0.12 | 1.52 | 1.30 | 0.97 | 0.00 | 0.00 | 0.03 | 2.197 | 0.288 | 19.53 | 14.7 |
| 6.8 | 4.84 | 4.93 | 4.53 | 0.04 | 0.07 | 0.10 | 1.75 | 1.16 | 1.06 | 0.11 | 0.06 | 0.03 | 2.204 | 0.300 | 20.70 | 14.9 |
| 6.9 | 4.70 | 5.17 | 4.48 | -0.04 | 0.01 | 0.08 | 1.42 | 1.15 | 1.18 | 0.03 | 0.05 | 0.04 | 2.205 | 0.283 | 19.81 | 14.8 |
| 7.0 | 5.04 | 5.28 | 4.55 | -0.03 | 0.01 | 0.07 | 1.30 | 1.33 | 1.11 | 0.00 | 0.02 | 0.04 | 2.243 | 0.278 | 19.71 | 15.3 |
| 7.1 | 5.27 | 5.34 | 4.64 | -0.01 | -0.01 | 0.04 | 1.52 | 1.39 | 1.26 | -0.04 | 0.03 | 0.04 | 2.276 | 0.306 | 22.00 | 15.9 |
| 7.2 | 5.25 | 5.42 | 4.57 | 0.02 | -0.02 | 0.03 | 1.63 | 1.46 | 1.35 | -0.02 | -0.04 | 0.03 | 2.276 | 0.325 | 23.70 | 16.0 |
| 7.3 | 5.45 | 5.64 | 4.53 | 0.01 | 0.05 | 0.00 | 1.58 | 1.46 | 1.29 | 0.01 | -0.02 | 0.02 | 2.303 | 0.314 | 23.22 | 16.3 |
| 7.4 | 5.83 | 5.94 | 4.61 | -0.06 | 0.03 | -0.02 | 1.84 | 1.76 | 1.21 | -0.01 | 0.00 | -0.04 | 2.361 | 0.340 | 25.47 | 17.2 |
| 7.5 | 5.93 | 5.98 | 4.77 | -0.02 | 0.03 | 0.04 | 2.41 | 2.18 | 1.20 | -0.14 | 0.00 | -0.11 | 2.392 | 0.403 | 30.64 | 17.9 |
| 7.6 | 5.64 | 5.80 | 4.96 | 0.14 | 0.04 | 0.14 | 2.85 | 2.44 | 1.22 | -0.12 | -0.02 | -0.08 | 2.382 | 0.456 | 35.11 | 18.2 |
| 7.7 | 5.27 | 5.77 | 5.20 | 0.12 | 0.08 | 0.14 | 2.88 | 2.49 | 1.38 | 0.04 | -0.01 | -0.02 | 2.374 | 0.474 | 37.00 | 18.3 |
| 7.8 | 5.20 | 5.84 | 5.31 | 0.03 | 0.08 | 0.17 | 2.75 | 2.69 | 1.59 | 0.00 | 0.05 | -0.02 | 2.386 | 0.491 | 38.84 | 18.5 |
| 7.9 | 5.38 | 5.81 | 5.52 | 0.05 | 0.04 | 0.16 | 2.72 | 2.85 | 1.78 | -0.04 | 0.04 | 0.06 | 2.414 | 0.508 | 40.65 | 19.0 |
| 8.0 | 5.55 | 6.06 | 5.65 | 0.12 | 0.08 | 0.10 | 3.04 | 2.99 | 2.31 | -0.06 | 0.04 | 0.05 | 2.465 | 0.564 | 45.74 | 20.0 |
| 8.1 | 5.36 | 6.16 | 5.34 | 0.19 | 0.09 | 0.16 | 3.30 | 3.85 | 2.78 | 0.03 | 0.10 | -0.01 | 2.464 | 0.672 | 55.14 | 20.8 |
| 8.2 | 5.47 | 5.31 | 4.88 | 0.15 | 0.03 | 0.23 | 3.31 | 4.30 | 2.89 | 0.16 | 0.15 | 0.14 | 2.399 | 0.729 | 60.62 | 20.6 |
| 8.3 | 5.67 | 4.90 | 4.64 | 0.01 | -0.03 | 0.07 | 3.85 | 3.96 | 2.71 | 0.18 | 0.16 | 0.21 | 2.370 | 0.740 | 62.25 | 20.3 |
| 8.4 | 5.07 | 4.91 | 4.66 | -0.04 | -0.10 | 0.00 | 4.65 | 3.98 | 2.57 | 0.11 | 0.12 | 0.12 | 2.348 | 0.795 | 67.66 | 20.7 |
| 8.5 | 4.10 | 4.56 | 4.78 | -0.06 | -0.11 | 0.05 | 4.32 | 3.99 | 2.57 | 0.06 | 0.03 | 0.05 | 2.263 | 0.801 | 69.00 | 20.0 |
| 8.6 | 4.11 | 4.59 | 4.81 | -0.03 | -0.04 | 0.06 | 3.66 | 3.64 | 2.78 | 0.03 | 0.01 | 0.12 | 2.250 | 0.747 | 65.09 | 19.2 |
| 8.7 | 4.37 | 4.80 | 4.63 | -0.06 | -0.03 | -0.05 | 3.54 | 3.61 | 2.77 | -0.03 | 0.05 | 0.07 | 2.266 | 0.730 | 64.39 | 19.1 |
| 8.8 | 4.58 | 5.19 | 4.75 | 0.13 | -0.06 | 0.07 | 3.46 | 3.70 | 2.72 | -0.08 | 0.07 | -0.09 | 2.312 | 0.712 | 63.54 | 19.4 |
| 8.9 | 5.01 | 5.38 | 4.85 | 0.18 | -0.08 | 0.28 | 3.58 | 4.26 | 2.87 | 0.18 | 0.05 | 0.05 | 2.376 | 0.751 | 67.76 | 20.5 |
| 9.0 | 5.24 | 5.36 | 4.81 | -0.09 | -0.10 | 0.15 | 4.20 | 4.76 | 3.08 | 0.29 | 0.07 | 0.28 | 2.414 | 0.831 | 75.82 | 21.7 |
| 9.1 | 5.10 | 5.01 | 4.62 | -0.27 | -0.15 | 0.01 | 4.71 | 5.53 | 3.06 | 0.01 | 0.01 | 0.19 | 2.401 | 0.923 | 85.17 | 22.6 |
| 9.2 | 4.78 | 4.15 | 4.78 | -0.02 | -0.13 | 0.04 | 5.26 | 5.73 | 2.89 | -0.15 | -0.04 | 0.19 | 2.353 | 0.983 | 91.62 | 23.0 |
| 9.3 | 4.19 | 3.71 | 5.16 | 0.05 | -0.09 | -0.04 | 5.51 | 5.46 | 3.05 | 0.02 | -0.07 | 0.23 | 2.317 | 1.008 | 95.05 | 23.3 |
| 9.4 | 3.70 | 3.75 | 5.23 | -0.02 | -0.07 | -0.13 | 5.51 | 5.32 | 3.50 | 0.03 | -0.05 | 0.07 | 2.302 | 1.037 | 98.80 | 23.6 |
| 9.5 | 3.37 | 3.58 | 5.16 | -0.01 | -0.08 | 0.11 | 5.33 | 5.85 | 3.71 | 0.02 | -0.12 | -0.03 | 2.284 | 1.087 | 104.63 | 24.1 |
| 9.6 | 3.20 | 2.60 | 5.25 | -0.02 | 0.06 | 0.25 | 5.33 | 5.97 | 3.98 | 0.01 | -0.09 | 0.24 | 2.233 | 1.140 | 110.96 | 24.7 |
| 9.7 | 2.85 | 2.04 | 5.22 | 0.01 | 0.04 | 0.05 | 5.23 | 5.18 | 4.44 | 0.06 | 0.03 | 0.47 | 2.163 | 1.144 | 112.49 | 24.3 |
| 9.8 | 2.72 | 2.35 | 5.00 | -0.10 | -0.07 | -0.21 | 5.01 | 4.57 | 4.82 | 0.06 | 0.07 | 0.38 | 2.146 | 1.118 | 111.05 | 23.5 |
| 9.9 | 2.65 | 2.61 | 4.73 | -0.06 | -0.18 | -0.23 | 4.81 | 4.63 | 5.25 | -0.03 | -0.03 | 0.28 | 2.151 | 1.138 | 114.23 | 23.6 |
| 10.0 | 2.87 | 2.81 | 4.22 | -0.08 | -0.07 | -0.27 | 4.77 | 4.68 | 5.47 | -0.02 | -0.20 | 0.27 | 2.153 | 1.155 | 117.04 | 23.7 |
| 10.1 | 2.78 | 2.69 | 3.91 | -0.02 | 0.08 | -0.43 | 5.17 | 5.25 | 5.58 | -0.12 | -0.11 | 0.28 | 2.157 | 1.236 | 126.53 | 25.1 |
| 10.2 | 2.33 | 2.03 | 3.43 | 0.07 | 0.05 | -0.59 | 5.16 | 5.11 | 5.79 | -0.04 | 0.01 | 0.03 | 2.067 | 1.295 | 133.86 | 25.6 |
| 10.3 | 2.11 | 2.11 | 2.78 | 0.05 | -0.05 | -0.50 | 4.97 | 4.84 | 5.66 | -0.01 | 0.03 | -0.26 | 1.999 | 1.289 | 134.60 | 25.0 |
| 10.4 | 2.07 | 1.95 | 2.57 | 0.07 | -0.12 | -0.24 | 4.77 | 5.02 | 5.28 | 0.03 | -0.05 | -0.40 | 1.960 | 1.282 | 135.17 | 24.7 |
| 10.5 | 2.04 | 1.66 | 2.29 | 0.04 | -0.07 | 0.00 | 4.74 | 4.86 | 5.26 | 0.11 | -0.17 | -0.35 | 1.915 | 1.293 | 137.60 | 24.7 |
| 10.6 | 1.99 | 1.51 | 1.92 | -0.10 | 0.04 | 0.10 | 4.64 | 4.73 | 4.78 | 0.10 | -0.19 | -0.17 | 1.852 | 1.274 | 136.85 | 24.1 |
| 10.7 | 2.04 | 1.41 | 2.10 | -0.08 | 0.13 | 0.07 | 4.64 | 4.45 | 4.28 | -0.05 | -0.09 | -0.07 | 1.827 | 1.219 | 132.19 | 23.0 |
| 10.8 | 2.00 | 1.50 | 2.43 | 0.04 | 0.05 | 0.07 | 4.73 | 4.34 | 4.14 | -0.01 | -0.01 | -0.01 | 1.844 | 1.194 | 130.74 | 22.6 |
| 10.9 | 1.86 | 1.47 | 2.68 | -0.02 | -0.01 | -0.01 | 4.78 | 4.27 | 4.25 | 0.05 | -0.10 | 0.07 | 1.854 | 1.196 | 132.17 | 22.7 |
| 11.0 | 1.74 | 1.50 | 2.79 | -0.02 | 0.14 | -0.06 | 4.81 | 4.18 | 4.45 | 0.03 | -0.15 | 0.01 | 1.861 | 1.204 | 134.19 | 22.9 |
| 11.1 | 1.50 | 1.51 | 2.84 | -0.07 | 0.16 | -0.07 | 4.80 | 4.17 | 4.76 | 0.02 | 0.01 | 0.08 | 1.861 | 1.230 | 138.38 | 23.5 |
| 11.2 | 1.39 | 1.55 | 2.53 | -0.01 | 0.07 | -0.23 | 4.58 | 4.12 | 5.13 | 0.00 | 0.01 | 0.02 | 1.841 | 1.251 | 142.03 | 23.7 |
| 11.3 | 1.45 | 1.63 | 2.07 | -0.05 | 0.11 | -0.20 | 4.52 | 4.23 | 5.02 | 0.04 | -0.03 | -0.18 | 1.819 | 1.262 | 144.50 | 23.7 |
| 11.4 | 1.39 | 1.46 | 2.12 | -0.06 | 0.16 | -0.03 | 4.58 | 4.36 | 4.77 | 0.01 | 0.05 | -0.20 | 1.804 | 1.266 | 146.28 | 23.8 |
| 11.5 | 1.22 | 1.33 | 2.21 | -0.09 | 0.09 | 0.02 | 4.47 | 4.28 | 4.98 | 0.02 | 0.13 | -0.11 | 1.794 | 1.276 | 148.78 | 24.1 |
| 11.6 | 1.29 | 1.23 | 1.90 | -0.14 | 0.00 | 0.01 | 4.32 | 4.26 | 5.29 | -0.08 | 0.13 | -0.08 | 1.779 | 1.299 | 152.75 | 24.4 |
| 11.7 | 1.35 | 1.16 | 1.36 | -0.01 | -0.07 | 0.01 | 4.37 | 4.12 | 5.08 | -0.15 | 0.09 | -0.05 | 1.731 | 1.307 | 154.97 | 24.4 |
| 11.8 | 1.38 | 1.26 | 1.45 | 0.03 | -0.09 | 0.00 | 4.36 | 4.03 | 4.67 | -0.06 | -0.01 | -0.05 | 1.721 | 1.265 | 151.26 | 23.5 |
| 11.9 | 1.47 | 1.29 | 1.57 | 0.02 | -0.02 | 0.00 | 4.52 | 4.14 | 4.77 | -0.07 | -0.08 | 0.01 | 1.753 | 1.276 | 153.93 | 23.8 |
| 12.0 | 1.36 | 1.21 | 1.54 | 0.04 | 0.07 | -0.08 | 4.77 | 4.15 | 4.75 | -0.05 | -0.07 | 0.01 | 1.750 | 1.302 | 158.32 | 24.4 |
| 12.1 | 1.08 | 1.21 | 1.61 | 0.06 | 0.11 | -0.17 | 4.90 | 4.14 | 4.88 | -0.03 | -0.02 | -0.05 | 1.749 | 1.326 | 162.66 | 24.9 |
| 12.2 | 0.89 | 1.23 | 1.52 | 0.03 | 0.16 | -0.13 | 4.80 | 4.19 | 5.11 | 0.01 | 0.07 | -0.19 | 1.741 | 1.349 | 166.81 | 25.4 |
| 12.3 | 0.85 | 1.26 | 1.27 | 0.04 | 0.05 | -0.02 | 4.86 | 4.32 | 5.31 | -0.01 | 0.22 | -0.24 | 1.744 | 1.384 | 172.53 | 26.1 |
| 12.4 | 0.61 | 1.15 | 1.03 | 0.01 | -0.15 | 0.06 | 5.01 | 4.54 | 5.38 | 0.03 | 0.14 | -0.18 | 1.731 | 1.437 | 180.57 | 27.3 |
| 12.5 | 0.27 | 0.92 | 0.76 | 0.01 | -0.11 | 0.09 | 4.95 | 4.69 | 5.54 | -0.01 | -0.04 | -0.16 | 1.696 | 1.491 | 188.91 | 28.5 |
| 12.6 | 0.08 | 0.57 | 0.20 | 0.03 | 0.00 | 0.13 | 4.83 | 4.74 | 5.60 | 0.03 | 0.02 | -0.11 | 1.635 | 1.546 | 197.46 | 29.9 |
| 12.7 | -0.17 | 0.31 | -0.29 | -0.03 | -0.10 | 0.10 | 4.71 | 4.56 | 5.21 | 0.02 | 0.05 | -0.08 | 1.545 | 1.561 | 200.92 | 30.6 |
| 12.8 | -0.34 | 0.21 | -0.36 | -0.02 | -0.12 | 0.14 | 4.45 | 4.43 | 4.77 | -0.02 | -0.06 | -0.05 | 1.482 | 1.536 | 199.24 | 30.4 |
| 13.0 | -0.40 | 0.02 | -0.58 | 0.03 | 0.02 | 0.06 | 4.22 | 4.20 | 4.63 | 0.03 | 0.00 | -0.07 | 1.421 | 1.530 | 201.62 | 30.7 |
| 13.5 | -0.62 | -0.61 | -0.49 | 0.01 | 0.00 | -0.03 | 3.66 | 3.87 | 3.52 | 0.05 | 0.00 | 0.13 | 1.256 | 1.467 | 200.70 | 30.6 |
| 14.0 | -0.65 | -0.47 | -0.41 | -0.01 | -0.02 | -0.06 | 3.20 | 3.25 | 3.32 | -0.03 | 0.02 | 0.00 | 1.181 | 1.379 | 195.73 | 29.1 |
| 14.5 | -0.93 | -0.59 | -0.73 | 0.00 | 0.01 | -0.01 | 3.21 | 3.19 | 3.18 | 0.02 | -0.04 | 0.04 | 1.124 | 1.419 | 208.60 | 31.1 |
| 15.0 | -1.22 | -1.13 | -0.89 | 0.05 | 0.07 | -0.07 | 2.48 | 2.59 | 3.05 | -0.02 | 0.07 | -0.07 | 0.957 | 1.413 | 214.87 | 34.6 |
| 15.5 | -1.09 | -1.06 | -1.40 | 0.02 | -0.02 | 0.05 | 2.13 | 2.18 | 2.24 | 0.03 | 0.01 | -0.08 | 0.806 | 1.354 | 212.64 | 36.7 |
| 16.0 | -1.02 | -0.88 | -1.00 | 0.01 | 0.01 | 0.09 | 1.71 | 1.80 | 1.60 | -0.04 | 0.00 | -0.07 | 0.704 | 1.211 | 196.32 | 35.6 |
| 16.5 | -0.89 | -0.89 | -0.70 | 0.05 | 0.00 | 0.07 | 1.56 | 1.51 | 1.55 | 0.02 | 0.01 | 0.04 | 0.680 | 1.134 | 189.71 | 33.9 |
| 17.0 | -0.74 | -0.62 | -0.54 | -0.02 | -0.01 | 0.05 | 1.37 | 1.37 | 1.46 | 0.02 | 0.01 | 0.02 | 0.673 | 1.043 | 179.66 | 30.8 |
| 17.5 | -0.69 | -0.56 | -0.59 | 0.00 | 0.00 | 0.04 | 1.23 | 1.26 | 1.34 | -0.01 | -0.02 | 0.04 | 0.633 | 1.007 | 178.54 | 31.3 |
| 18.0 | -0.58 | -0.59 | -0.48 | -0.02 | -0.01 | 0.02 | 1.05 | 1.17 | 1.27 | -0.01 | -0.02 | -0.02 | 0.607 | 0.958 | 174.77 | 30.8 |
| 18.5 | -0.52 | -0.51 | -0.51 | -0.01 | 0.02 | 0.02 | 0.96 | 1.01 | 1.10 | -0.01 | -0.02 | 0.01 | 0.562 | 0.911 | 170.76 | 31.3 |
| 19.0 | -0.37 | -0.40 | -0.41 | 0.01 | 0.00 | 0.02 | 0.84 | 0.89 | 0.97 | 0.01 | -0.02 | 0.04 | 0.545 | 0.829 | 159.71 | 29.2 |
| 19.5 | -0.35 | -0.31 | -0.32 | 0.00 | 0.00 | -0.06 | 0.87 | 0.84 | 0.91 | 0.01 | 0.01 | 0.00 | 0.552 | 0.793 | 156.77 | 27.3 |
| 20.0 | -0.28 | -0.32 | -0.37 | 0.01 | -0.01 | 0.00 | 0.77 | 0.73 | 0.76 | 0.00 | -0.02 | -0.03 | 0.498 | 0.756 | 153.23 | 29.3 |
| 20.5 | -0.24 | -0.22 | -0.23 | 0.00 | 0.00 | 0.01 | 0.68 | 0.64 | 0.71 | 0.01 | 0.00 | 0.00 | 0.492 | 0.686 | 142.50 | 27.0 |
| 21.0 | -0.15 | -0.09 | -0.14 | 0.00 | 0.01 | 0.00 | 0.63 | 0.62 | 0.66 | 0.01 | 0.00 | 0.01 | 0.512 | 0.623 | 132.68 | 23.4 |
| 21.5 | -0.21 | -0.13 | -0.12 | 0.02 | -0.01 | 0.03 | 0.58 | 0.66 | 0.67 | 0.01 | 0.01 | -0.02 | 0.500 | 0.636 | 138.61 | 24.8 |
| 22.0 | -0.13 | -0.10 | -0.14 | -0.01 | 0.01 | 0.01 | 0.46 | 0.49 | 0.59 | 0.00 | 0.01 | 0.01 | 0.449 | 0.570 | 127.07 | 26.1 |
| 22.5 | -0.05 | -0.01 | -0.11 | 0.01 | -0.01 | -0.01 | 0.43 | 0.51 | 0.51 | 0.01 | 0.00 | 0.01 | 0.464 | 0.520 | 118.66 | 23.2 |
| 23.0 | 0.03 | 0.03 | -0.03 | 0.00 | 0.00 | -0.01 | 0.45 | 0.51 | 0.47 | -0.01 | 0.01 | 0.00 | 0.494 | 0.485 | 113.06 | 19.9 |
| 23.5 | -0.03 | -0.08 | -0.04 | 0.00 | 0.00 | 0.01 | 0.42 | 0.47 | 0.41 | 0.00 | 0.00 | 0.01 | 0.440 | 0.492 | 117.23 | 24.0 |
| 24.0 | -0.02 | -0.01 | 0.01 | 0.00 | 0.00 | 0.01 | 0.36 | 0.37 | 0.39 | 0.00 | 0.00 | 0.02 | 0.429 | 0.437 | 106.21 | 23.2 |

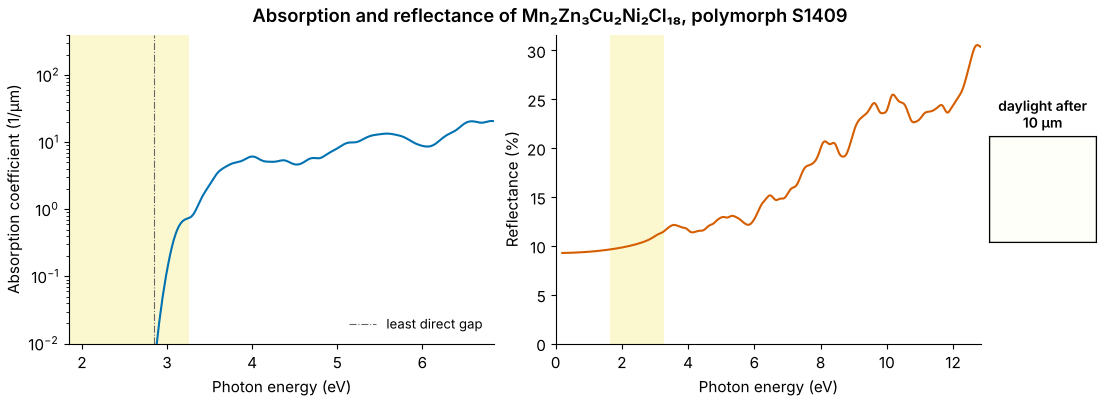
The absorption coefficient of the mean permittivity (left), and the reflectance face on as a mean over polarisations, smoothed by 0.05 eV (middle), moved up by 0.97 eV to HSE06's gap. Yellow marks the visible range. The square is the colour of daylight after 10 µm of the crystal, with no loss to reflection.

Daylight that has passed 10 µm of the crystal has the CIELAB coordinates L* 100, a* -2, b* 4, which is colourless. With no shift it has L* 39, a* 73, b* 67, which is dark red. Daylight and the eye are the CIE's standards, D65 and the observer of 1931. Excitons, which are left out, absorb below the gap, and so could colour it.

These are the most prominent peaks of the mean ε₂ between bands below 13 eV, after smoothing by 0.1 eV. The shares are those of the transitions within 0.25 eV of each, by the shells on which they start and end.

| Energy (eV) | ε₂ | Largest shares |
| --- | --- | --- |
| 3.98 | 0.57 | Cl p → Cu d 51%, Ni d → Cu d 20% and Cl p → Cl p 13% |
| 5.52 | 0.96 | Cl p → Ni d 38%, Cl p → Cu d 16% and Cu d → Cu d 13% |
| 10.18 | 5.26 | Cl p → Cl p 11% and Cl p → Zn p 9% |
| 12.52 | 5.01 | Cl p → Cl p 17% and Cl p → Zn p 12% |

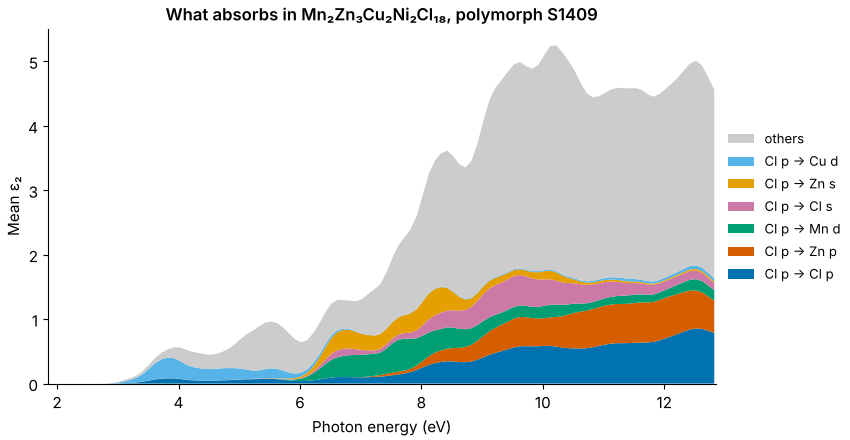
The mean ε₂, moved up by 0.97 eV to HSE06's gap, smoothed by 0.1 eV and split by the shells on which its transitions start and end. The shares are those at the coarser mesh's points, by the states' weights in the atoms' spheres.

#### Energy loss and films

A fast electron loses energy in proportion to −Im(1/ε), which peaks at a plasmon, where ε₁ passes through zero. A peak at which ε₁ stays far from zero comes from transitions between bands, and the main plasmon can lie above the range shown. Local fields, which are left out, move such peaks, and transitions above 30 eV count here only by their static part. The curve is highest near the end of its range, and isn't reliable there, since local fields can damp such a rise strongly and the calculated bands are running out.

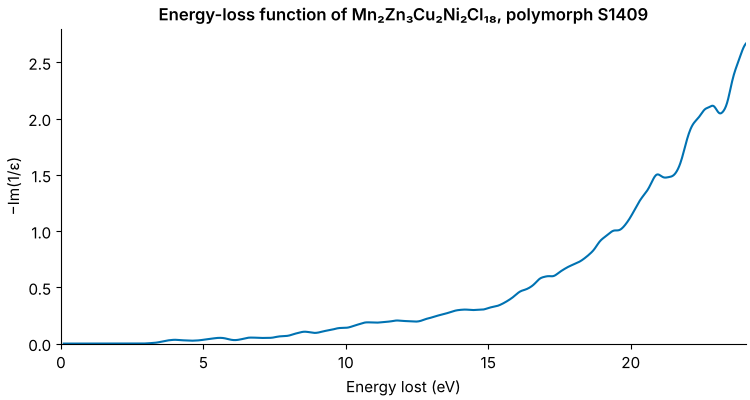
The loss function of the mean permittivity, as fast electrons would see it at small angles, moved up by 0.97 eV to HSE06's gap, smoothed by 0.1 eV.

A free-standing film of thickness d passes the share |(1 − r²) e^(iδ) / (1 − r² e^(2iδ))|² of the light, with r = (√ε − 1)/(√ε + 1) and δ = 2π √ε d/λ. The table gives it in %, for the mean permittivity.

| Wavelength (nm) | 50 nm | 200 nm | 1000 nm |
| --- | --- | --- | --- |
| 193 | 33.9 | 2.9 | 0.0 |
| 248 | 57.7 | 14.5 | 0.0 |
| 355 | 58.0 | 45.4 | 8.0 |
| 405 | 63.2 | 92.9 | 67.3 |
| 486 | 68.4 | 68.4 | 100.0 |
| 589 | 73.7 | 75.5 | 67.2 |
| 656 | 76.9 | 89.5 | 88.0 |
| 1064 | 88.6 | 77.6 | 68.9 |
| 1550 | 94.1 | 68.8 | 69.8 |
| 2500 | 97.6 | 77.1 | 68.9 |

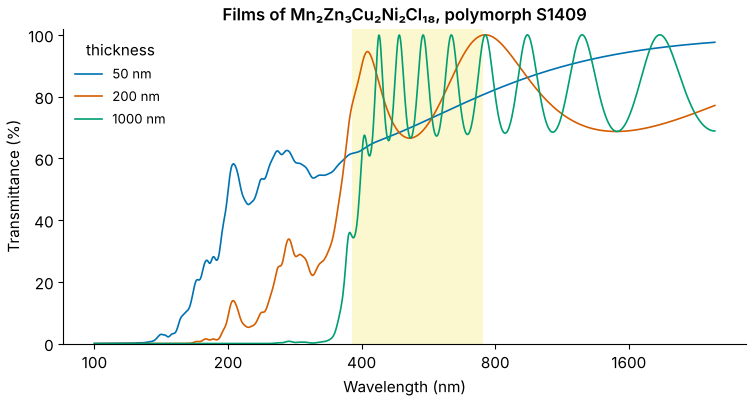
The transmittance of free-standing films of fine grains, with their interference fringes, moved up by 0.97 eV to HSE06's gap. Yellow marks the visible range.

#### Refractive index

Under the gap the principal indices are the roots of the tensor's eigenvalues, and the birefringence is the greatest less the least. The lattice's part, which lowers the index in the infrared, is left out.

| Wavelength (nm) | Least | Middle | Greatest | Mean | Birefringence |
| --- | --- | --- | --- | --- | --- |
| 486 | 1.890 | 1.939 | 2.003 | 1.944 | 0.113 |
| 589 | 1.869 | 1.915 | 1.971 | 1.918 | 0.101 |
| 656 | 1.862 | 1.906 | 1.959 | 1.909 | 0.098 |
| 1064 | 1.843 | 1.885 | 1.933 | 1.887 | 0.090 |
| 1550 | 1.838 | 1.879 | 1.925 | 1.881 | 0.088 |
| 2500 | 1.835 | 1.876 | 1.921 | 1.877 | 0.086 |
| 5000 | 1.834 | 1.874 | 1.919 | 1.876 | 0.086 |

The Abbe number is (n₅₈₉ − 1)/(n₄₈₆ − n₆₅₆) = 0.9183/0.03538 = 26. Infrared phonons and excitons, which are missing, would both lower it.

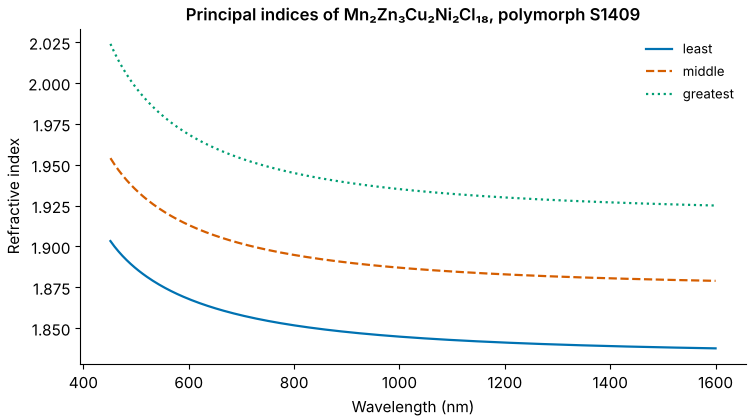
The three principal refractive indices where the crystal doesn't absorb by direct transitions, moved up by 0.97 eV to HSE06's gap. The lattice's part is left out.

Up to 2.14 eV the mean permittivity fits Sellmeier's form n² = 2.5070 + 1.0111 λ²/(λ² − 0.04821), with λ in µm, and misses by 7.1e-05 as a root mean square. From it come the group index, n − λ dn/dλ, and the dispersion of the group velocity, λ³/(2πc²) d²n/dλ². The lattice's part, which turns the dispersion negative in the infrared, is left out.

| Wavelength (nm) | Index | Group index | Dispersion (fs²/mm) |
| --- | --- | --- | --- |
| 589 | 1.919 | 2.017 | 370 |
| 656 | 1.909 | 1.985 | 303 |
| 1064 | 1.888 | 1.913 | 148 |
| 1550 | 1.881 | 1.892 | 95 |
| 2500 | 1.878 | 1.882 | 57 |

#### As a solar absorber

A film of thickness d with a mirror behind it absorbs the share 1 − exp(−2αd) of each energy in the standard spectrum AM1.5G (ASTM G173, 1000 W/m²), which gives its short-circuit current J. Its dark current is taken as the emission of a perfect absorber with its gap of 2.1494 eV, without spin–orbit coupling, at 300 K: J₀ = 2πq (kT)³ (x² + 2x + 2) exp(−x)/(h³c²) = 1.51e-30 mA/cm², with q the electron's charge and x the gap over kT. So a weak edge lowers the current, and isn't allowed to raise the open-circuit voltage, V = kT ln(J/J₀ + 1)/q. The efficiency is the greatest power on the diode's curve, J × V × the fill factor, over the sunlight's. All the sunlight above the gap would give 11.5 mA/cm² and 19.6%, which is Shockley and Queisser's limit. Defects, reflection and transport are left out.

| Thickness (nm) | J (mA/cm²) | Share of the light above the gap (%) | V (V) | Fill factor | Efficiency (%) |
| --- | --- | --- | --- | --- | --- |
| 50 | 0.24 | 2 | 1.739 | 0.924 | 0.4 |
| 100 | 0.43 | 4 | 1.753 | 0.924 | 0.7 |
| 200 | 0.69 | 6 | 1.766 | 0.924 | 1.1 |
| 500 | 1.11 | 10 | 1.778 | 0.925 | 1.8 |
| 1000 | 1.44 | 12 | 1.785 | 0.925 | 2.4 |
| 2000 | 1.75 | 15 | 1.790 | 0.925 | 2.9 |
| 5000 | 2.07 | 18 | 1.794 | 0.925 | 3.4 |

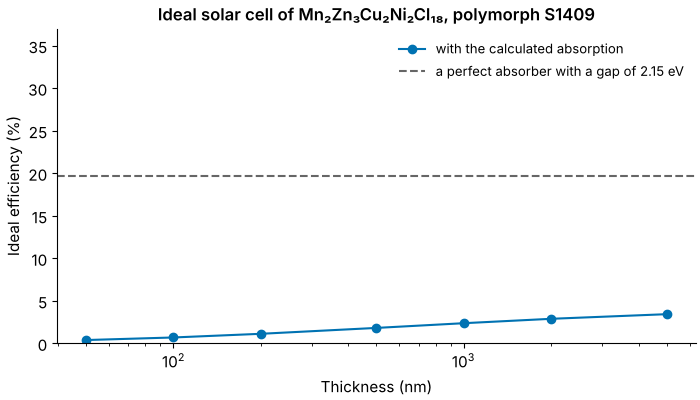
An ideal solar cell's efficiency against the film's thickness, with two passes of the light and a perfect absorber's dark current.

#### Error bars

Each value was found again from the coarser mesh's spectrum, and with the gap raised by its own error bar. Its error bar is the root of the sum of the two changes' squares. That covers the sampling of the Brillouin zone alone, and not along a₃, where both meshes have the same count. The last column has each value with r²SCAN+rVV10+U's own gap. Neither covers excitons, local fields or the lattice's motion.

|  | Finer mesh | Coarser mesh | Gap raised by its error bar | ± | With no shift |
| --- | --- | --- | --- | --- | --- |
| Mean electronic permittivity after the shift | 3.518 | 3.684 | 3.515 | 0.166 | 3.807 |
| Least principal permittivity | 3.360 | 3.398 | 3.358 | 0.038 | 3.616 |
| Greatest principal permittivity | 3.682 | 3.906 | 3.679 | 0.224 | 4.011 |
| Mean index at 589 nm | 1.9183 | 1.9642 | 1.9173 | 0.0459 | – |
| Birefringence at 589 nm without local fields | 0.1014 | 0.1485 | 0.1012 | 0.0471 | – |
| Abbe number | 26.0 | 25.9 | 26.1 | 0.2 | – |
| Energy at which absorption first reaches 1 per µm (eV) | 3.342 | 3.339 | 3.352 | 0.010 | 2.425 |
| Absorption 0.5 eV above the least direct gap (1/µm) | 1.03 | 1.06 | 1.03 | 0.03 | 0.72 |
| Absorption 1 eV above the least direct gap (1/µm) | 5.11 | 3.52 | 5.12 | 1.59 | 3.75 |
| Ideal solar efficiency of a 500 nm film (%) | 1.82 | 1.88 | 1.78 | 0.07 | 6.88 |
| Ideal solar efficiency of a 2 µm film (%) | 2.89 | 2.86 | 2.82 | 0.08 | 9.86 |
| Solar limit of a perfect absorber with the same gap (%) | 19.64 | 19.64 | 19.42 | 0.22 | 33.45 |
| Reflectance at 589 nm (%) | 9.90 | 10.58 | 9.89 | 0.68 | 11.78 |

The error bar of HSE06's gaps is the 0.0105 eV between its two meshes, and covers the mesh alone.

#### Limits

The least gap is 0.70 eV under the least direct one, and absorption between the two, which needs a phonon, a turned spin or both, is left out.

HSE06's own direct gap is as low as 2.80 eV at its few points, so the single shift's 2.85 eV is too high.

The shift rests on HSE06. Another hybrid can give another gap, which the error bars don't cover.

Local fields differ between the axes, so they can change the birefringence by far more than its error bar here. A self-consistent response to a field includes them, and this spectrum doesn't.

Gaussians at a few k-points give the absorption just above the edge as separate bumps, and what they spill under the least direct gap is cut from ε₂ but kept in ε₁. So the onset and any thin film's efficiency are rough.

Transitions within an open shell (d–d or f–f), which are weak but can set a crystal's colour, aren't described by independent electrons. Nor are the multiplets and the pull of a hole left in such a shell, so an edge that starts on one is rough.



Further known sources of error: the limited number of empty bands.

## Carrier masses of Mn2Zn3Cu2Ni2Cl18 (S1409)

The bands are VASP's, in r²SCAN, with a Hubbard U where the polymorph has one.

The values are those of state S1409, which stands for the polymorph.

### The bands

The cell, in Å, is the one relaxed in r²SCAN+rVV10, with 54 atoms. Tensors below are in its Cartesian frame, directions in square brackets are the nearest short multiples of its vectors, within 8°, and k-points are fractions of its reciprocal vectors.

```
   10.4726     0.0000     0.0000
    5.2163     9.3537     0.0000
    0.0110     4.3087    11.5705
```

The density was found in r²SCAN+U without spin–orbit coupling, in VASP, with plane waves to 500 eV on a 3×3×3 mesh. rVV10, which serves the forces, is left out. U − J is 1.7 eV on Mn d, as fixed by matching half of HSE06's gap in this compound; 2.3 eV on Ni d, as fixed by matching HSE06's moment in this compound; 3.3 eV on Cu d, as fixed by matching HSE06's moment in this compound. The moments were started parallel, which needn't be the lowest order, and the cell ended with 32.0 μB. That state is kept at every temperature. That parts the two spins' edges by 650 meV for holes and over 1.2 eV for electrons. Once heat disorders the moments both spins would count alike, which can double a band's effective density of states and add up to (k/e) ln 2 to the size of its Seebeck coefficient.

VASP printed these iterations, with the energy, its change and the residuals:

```
       N       E                     dE             d eps       ncg     rms          rms(c)
DAV:   1     0.117347909178E+05    0.11735E+05   -0.20303E+05 26505   0.245E+03
DAV:   2     0.280780184599E+04   -0.89270E+04   -0.82598E+04 27225   0.103E+03
DAV:   3     0.143263531502E+03   -0.26645E+04   -0.24342E+04 34680   0.612E+02
DAV:   4    -0.486689755381E+03   -0.62995E+03   -0.56865E+03 38370   0.379E+02
DAV:   5    -0.601313703796E+03   -0.11462E+03   -0.10861E+03 38085   0.211E+02
DAV:   6    -0.630600529753E+03   -0.29287E+02   -0.28718E+02 38640   0.113E+02    0.610E+01
DAV:   7    -0.491360561205E+03    0.13924E+03   -0.39680E+02 36075   0.210E+02    0.690E+01
DAV:   8    -0.476646155357E+03    0.14714E+02   -0.60587E+01 35475   0.157E+02    0.218E+01
DAV:   9    -0.482772721011E+03   -0.61266E+01   -0.23138E+01 38340   0.490E+01    0.155E+01
DAV:  10    -0.484695694237E+03   -0.19230E+01   -0.10276E+01 38235   0.515E+01    0.811E+00
DAV:  11    -0.485461383314E+03   -0.76569E+00   -0.76316E+00 37860   0.227E+01    0.538E+00
DAV:  12    -0.485864886405E+03   -0.40350E+00   -0.17573E+00 35550   0.176E+01    0.325E+00
DAV:  13    -0.485983195847E+03   -0.11831E+00   -0.44822E-01 38400   0.641E+00    0.170E+00
DAV:  14    -0.485978990383E+03    0.42055E-02   -0.14417E-01 37335   0.345E+00    0.722E-01
DAV:  15    -0.485983193851E+03   -0.42035E-02   -0.50235E-02 38535   0.163E+00    0.435E-01
DAV:  16    -0.485982643230E+03    0.55062E-03   -0.12339E-02 36900   0.126E+00    0.279E-01
DAV:  17    -0.485981738185E+03    0.90504E-03   -0.36622E-03 29295   0.953E-01    0.108E-01
DAV:  18    -0.485982038146E+03   -0.29996E-03   -0.25313E-03 29520   0.459E-01    0.800E-02
DAV:  19    -0.485981996334E+03    0.41812E-04   -0.34186E-04 18360   0.223E-01    0.604E-02
DAV:  20    -0.485981924637E+03    0.71697E-04   -0.16645E-04 17220   0.283E-01    0.194E-02
DAV:  21    -0.485981968486E+03   -0.43848E-04   -0.14066E-04 17220   0.151E-01    0.129E-02
DAV:  22    -0.485982008392E+03   -0.39907E-04   -0.10233E-04 16875   0.133E-01    0.103E-02
DAV:  23    -0.485982034540E+03   -0.26148E-04   -0.87664E-05 16530   0.125E-01    0.823E-03
DAV:  24    -0.485982035720E+03   -0.11795E-05   -0.67656E-05 16290   0.118E-01
   1 F= -.48598204E+03 E0= -.48598204E+03  d E =-.430943E-36  mag=    32.0003
```

Transport needs the bands' slopes within a few kT of each edge, which a uniform mesh smooths over where a valley is narrow. So the levels were found on a 6×6×4 mesh. No band bends sharply enough near an edge to need a finer spacing there. The mesh has 76 distinct k-points. 34 valence and 4 conduction levels come within 1.2 eV of the edges, and BoltzTraP2 fitted each by a Fourier series that reaches 100 Å in real space. The density, the levels and the fit took 9427 s on 60 CPUs (AMD EPYC).

These are the levels in eV that VASP returned at those k-points, beginning with the nearest to either edge. V1 is the highest valence level and C1 the lowest conduction level.

| k | V3 | V2 | V1 | C1 | C2 | C3 |
| --- | --- | --- | --- | --- | --- | --- |
| (0.5, 0.5, 0) | 2.1584 | 2.2027 | 2.2309 | 3.5024 | 3.6408 | 3.6549 |
| (0, 0, 0) | 2.2461 | 2.2693 | 2.3302 | 3.5473 | 3.6758 | 3.6878 |
| (0, 0.167, 0) | 2.2325 | 2.2689 | 2.3289 | 3.5462 | 3.6760 | 3.6900 |
| (0.5, 0.5, 0.25) | 2.1585 | 2.2009 | 2.2294 | 3.5045 | 3.6365 | 3.6555 |
| (0.5, 0.333, 0) | 2.1402 | 2.1857 | 2.2350 | 3.5049 | 3.6423 | 3.6566 |
| (0, 0, 0.25) | 2.2445 | 2.2652 | 2.3277 | 3.5486 | 3.6719 | 3.6872 |
| (0, 0.167, −0.25) | 2.2309 | 2.2640 | 2.3273 | 3.5471 | 3.6725 | 3.6882 |
| (0.5, 0.333, −0.25) | 2.1429 | 2.1863 | 2.2361 | 3.5060 | 3.6408 | 3.6564 |
| (0, 0.333, 0) | 2.2166 | 2.2650 | 2.3264 | 3.5441 | 3.6778 | 3.6929 |
| (0, 0.167, 0.25) | 2.2337 | 2.2710 | 2.3263 | 3.5485 | 3.6734 | 3.6913 |
| (0.5, 0.5, 0.5) | 2.1568 | 2.2005 | 2.2277 | 3.5066 | 3.6324 | 3.6559 |
| (0.5, 0.333, 0.25) | 2.1415 | 2.1846 | 2.2328 | 3.5067 | 3.6374 | 3.6576 |
| (0, 0.333, −0.25) | 2.2169 | 2.2641 | 2.3253 | 3.5456 | 3.6758 | 3.6921 |
| (0, 0.5, 0) | 2.2118 | 2.2629 | 2.3252 | 3.5430 | 3.6799 | 3.6928 |
| (0, 0, 0.5) | 2.2432 | 2.2607 | 2.3250 | 3.5499 | 3.6683 | 3.6862 |
| (0.5, 0.333, 0.5) | 2.1443 | 2.1856 | 2.2337 | 3.5079 | 3.6360 | 3.6572 |
| (0, 0.333, 0.25) | 2.2181 | 2.2688 | 2.3246 | 3.5470 | 3.6765 | 3.6955 |
| (0, 0.167, 0.5) | 2.2319 | 2.2663 | 2.3245 | 3.5495 | 3.6701 | 3.6893 |
| (0, 0.5, 0.25) | 2.2126 | 2.2650 | 2.3242 | 3.5455 | 3.6785 | 3.6945 |
| (0, 0.333, 0.5) | 2.2185 | 2.2679 | 2.3236 | 3.5485 | 3.6744 | 3.6946 |
| (0, 0.5, 0.5) | 2.2132 | 2.2672 | 2.3232 | 3.5480 | 3.6772 | 3.6963 |
| (0.5, 0.167, 0) | 2.1342 | 2.1628 | 2.2508 | 3.5097 | 3.6458 | 3.6580 |
| (0.5, 0.167, −0.25) | 2.1365 | 2.1611 | 2.2560 | 3.5097 | 3.6453 | 3.6586 |
| (0.5, 0.167, 0.25) | 2.1361 | 2.1654 | 2.2501 | 3.5105 | 3.6424 | 3.6592 |
| (0.5, 0.167, 0.5) | 2.1383 | 2.1637 | 2.2553 | 3.5105 | 3.6424 | 3.6594 |
| (0.5, 0, 0.5) | 2.1579 | 2.1618 | 2.2689 | 3.5119 | 3.6451 | 3.6602 |
| (0.5, 0, 0) | 2.1522 | 2.1647 | 2.2615 | 3.5120 | 3.6479 | 3.6575 |
| (0.5, 0, 0.25) | 2.1547 | 2.1640 | 2.2652 | 3.5120 | 3.6462 | 3.6591 |
| (0.333, 0.5, 0) | 2.1533 | 2.2072 | 2.2522 | 3.5126 | 3.6500 | 3.6649 |
| (0.333, 0.333, 0) | 2.1746 | 2.2160 | 2.2538 | 3.5136 | 3.6485 | 3.6662 |
| (0.333, 0.5, −0.25) | 2.1541 | 2.2049 | 2.2522 | 3.5143 | 3.6461 | 3.6646 |
| (0.333, 0.333, −0.25) | 2.1714 | 2.2105 | 2.2524 | 3.5147 | 3.6459 | 3.6644 |
| (0.333, 0.5, 0.25) | 2.1606 | 2.2120 | 2.2512 | 3.5151 | 3.6470 | 3.6668 |
| (0.333, −0.333, 0) | 2.1350 | 2.1857 | 2.2592 | 3.5156 | 3.6535 | 3.6658 |
| (0.333, 0.333, 0.25) | 2.1765 | 2.2158 | 2.2504 | 3.5161 | 3.6438 | 3.6672 |
| (0.333, 0.5, 0.5) | 2.1609 | 2.2100 | 2.2512 | 3.5169 | 3.6432 | 3.6664 |
| (0.333, −0.333, 0.25) | 2.1400 | 2.1866 | 2.2616 | 3.5170 | 3.6528 | 3.6668 |
| (0.333, 0.333, 0.5) | 2.1724 | 2.2108 | 2.2489 | 3.5172 | 3.6412 | 3.6654 |
| (0.333, −0.333, −0.25) | 2.1422 | 2.1894 | 2.2597 | 3.5173 | 3.6502 | 3.6675 |
| (0.333, 0.167, 0) | 2.1681 | 2.1960 | 2.2639 | 3.5178 | 3.6510 | 3.6663 |
| (0.333, 0.167, −0.25) | 2.1656 | 2.1929 | 2.2644 | 3.5181 | 3.6497 | 3.6658 |
| (0.333, −0.333, 0.5) | 2.1468 | 2.1905 | 2.2622 | 3.5187 | 3.6498 | 3.6683 |
| (0.333, 0.167, 0.25) | 2.1645 | 2.1939 | 2.2595 | 3.5191 | 3.6462 | 3.6663 |
| (0.333, 0.167, 0.5) | 2.1623 | 2.1910 | 2.2598 | 3.5195 | 3.6452 | 3.6656 |
| (0.333, −0.167, 0) | 2.1516 | 2.1782 | 2.2725 | 3.5196 | 3.6555 | 3.6666 |
| (0.333, −0.167, 0.25) | 2.1500 | 2.1758 | 2.2750 | 3.5199 | 3.6542 | 3.6672 |
| (0.333, −0.167, −0.25) | 2.1609 | 2.1810 | 2.2748 | 3.5207 | 3.6540 | 3.6689 |
| (0.333, 0, 0) | 2.1714 | 2.1833 | 2.2762 | 3.5208 | 3.6547 | 3.6657 |
| (0.333, −0.167, 0.5) | 2.1585 | 2.1789 | 2.2773 | 3.5209 | 3.6532 | 3.6690 |
| (0.333, 0, 0.25) | 2.1632 | 2.1835 | 2.2750 | 3.5210 | 3.6512 | 3.6661 |
| (0.333, 0, −0.25) | 2.1727 | 2.1836 | 2.2793 | 3.5211 | 3.6538 | 3.6673 |
| (0.333, 0, 0.5) | 2.1654 | 2.1829 | 2.2780 | 3.5213 | 3.6508 | 3.6673 |
| (0.167, −0.167, 0) | 2.2009 | 2.2321 | 2.3111 | 3.5379 | 3.6706 | 3.6830 |
| (0.167, −0.167, −0.25) | 2.2031 | 2.2359 | 2.3107 | 3.5397 | 3.6695 | 3.6853 |
| (0.167, 0, 0) | 2.2205 | 2.2351 | 2.3103 | 3.5384 | 3.6687 | 3.6807 |
| (0.167, −0.167, 0.25) | 2.1974 | 2.2291 | 2.3099 | 3.5386 | 3.6679 | 3.6823 |
| (0.167, −0.167, 0.5) | 2.1997 | 2.2327 | 2.3093 | 3.5403 | 3.6671 | 3.6843 |
| (0.167, 0, −0.25) | 2.2179 | 2.2347 | 2.3088 | 3.5394 | 3.6666 | 3.6814 |
| (0.167, 0, 0.25) | 2.2171 | 2.2296 | 2.3074 | 3.5393 | 3.6641 | 3.6800 |
| (0.167, 0, 0.5) | 2.2139 | 2.2296 | 2.3057 | 3.5403 | 3.6624 | 3.6802 |
| (0.167, −0.333, 0) | 2.1862 | 2.2316 | 2.3051 | 3.5351 | 3.6715 | 3.6842 |
| (0.167, −0.333, −0.25) | 2.1905 | 2.2355 | 2.3050 | 3.5374 | 3.6700 | 3.6867 |
| (0.167, −0.333, 0.25) | 2.1863 | 2.2316 | 2.3047 | 3.5367 | 3.6706 | 3.6848 |
| (0.167, −0.333, 0.5) | 2.1906 | 2.2356 | 2.3047 | 3.5390 | 3.6692 | 3.6871 |
| (0.167, 0.167, 0) | 2.2209 | 2.2471 | 2.3035 | 3.5360 | 3.6661 | 3.6819 |
| (0.167, 0.167, −0.25) | 2.2168 | 2.2402 | 2.3017 | 3.5368 | 3.6633 | 3.6803 |
| (0.167, 0.167, 0.25) | 2.2208 | 2.2457 | 2.2999 | 3.5381 | 3.6617 | 3.6821 |
| (0.167, 0.5, 0) | 2.1846 | 2.2392 | 2.2997 | 3.5329 | 3.6695 | 3.6837 |
| (0.167, 0.5, −0.25) | 2.1876 | 2.2408 | 2.2996 | 3.5348 | 3.6670 | 3.6841 |
| (0.167, 0.333, 0) | 2.1999 | 2.2494 | 2.2993 | 3.5333 | 3.6662 | 3.6839 |
| (0.167, 0.5, 0.25) | 2.1885 | 2.2432 | 2.2986 | 3.5356 | 3.6681 | 3.6861 |
| (0.167, 0.333, −0.25) | 2.1982 | 2.2454 | 2.2985 | 3.5346 | 3.6632 | 3.6821 |
| (0.167, 0.5, 0.5) | 2.1916 | 2.2447 | 2.2985 | 3.5376 | 3.6656 | 3.6865 |
| (0.167, 0.167, 0.5) | 2.2167 | 2.2388 | 2.2979 | 3.5389 | 3.6590 | 3.6803 |
| (0.167, 0.333, 0.25) | 2.2052 | 2.2539 | 2.2965 | 3.5362 | 3.6633 | 3.6857 |
| (0.167, 0.333, 0.5) | 2.2033 | 2.2500 | 2.2957 | 3.5376 | 3.6602 | 3.6839 |

BoltzTraP2 returned 2.3302 eV for the valence band's top and 3.5024 eV for the conduction band's bottom. Their difference is a gap of 1.172 eV, against 0.311 eV in the run that relaxed the cell, which had rVV10 and other settings, and no Hubbard term. The gap is left as it is, with no hybrid's correction.

A series can swing between its points, so 40 further k-points beside the edges were calculated and kept out of the fit:

| k | V1 calculated | V1 fitted | C1 calculated | C1 fitted |
| --- | --- | --- | --- | --- |
| (0.019, 0.012, −0.007) | 2.3299 | 2.3298 | 3.5471 | 3.5472 |
| (−0.01, 0.009, 0.039) | 2.3301 | 2.3300 | 3.5473 | 3.5473 |
| (0.015, −0.032, 0.024) | 2.3301 | 2.3300 | 3.5472 | 3.5472 |
| (−0.097, −0.059, 0.102) | 2.3212 | 2.3212 | 3.5438 | 3.5438 |
| (0.019, 0.012, 0.243) | 2.3274 | 2.3274 | 3.5484 | 3.5484 |
| (−0.01, 0.009, 0.289) | 2.3270 | 2.3270 | 3.5489 | 3.5489 |
| (0.015, −0.032, 0.274) | 2.3273 | 2.3273 | 3.5485 | 3.5485 |
| (−0.097, −0.059, 0.352) | 2.3176 | 2.3175 | 3.5455 | 3.5455 |
| (0.019, 0.178, −0.007) | 2.3279 | 2.3280 | 3.5458 | 3.5458 |
| (−0.01, 0.175, 0.039) | 2.3287 | 2.3288 | 3.5464 | 3.5464 |
| (0.015, 0.135, 0.024) | 2.3286 | 2.3286 | 3.5465 | 3.5465 |
| (−0.097, 0.108, 0.102) | 2.3234 | 2.3235 | 3.5446 | 3.5446 |
| (0.019, 0.178, 0.243) | 2.3253 | 2.3253 | 3.5481 | 3.5481 |
| (−0.01, 0.175, 0.289) | 2.3259 | 2.3259 | 3.5489 | 3.5488 |
| (0.015, 0.135, 0.274) | 2.3256 | 2.3256 | 3.5487 | 3.5487 |
| (−0.097, 0.108, 0.352) | 2.3206 | 2.3206 | 3.5465 | 3.5464 |
| (0.019, 0.178, −0.257) | 2.3263 | 2.3263 | 3.5468 | 3.5468 |
| (−0.01, 0.175, −0.211) | 2.3279 | 2.3279 | 3.5467 | 3.5467 |
| (0.015, 0.135, −0.226) | 2.3274 | 2.3273 | 3.5471 | 3.5470 |
| (−0.097, 0.108, −0.148) | 2.3231 | 2.3230 | 3.5442 | 3.5441 |
| (−0.481, 0.345, −0.007) | 2.2350 | 2.2350 | 3.5048 | 3.5049 |
| (0.49, 0.342, 0.039) | 2.2340 | 2.2340 | 3.5047 | 3.5048 |
| (−0.485, 0.301, 0.024) | 2.2374 | 2.2376 | 3.5060 | 3.5061 |
| (0.403, 0.274, 0.102) | 2.2425 | 2.2427 | 3.5097 | 3.5098 |
| (−0.481, 0.345, 0.243) | 2.2331 | 2.2331 | 3.5066 | 3.5066 |
| (0.49, 0.342, 0.289) | 2.2319 | 2.2318 | 3.5069 | 3.5069 |
| (−0.485, 0.301, 0.274) | 2.2358 | 2.2359 | 3.5078 | 3.5078 |
| (0.403, 0.274, 0.352) | 2.2394 | 2.2397 | 3.5117 | 3.5117 |
| (−0.481, 0.345, −0.257) | 2.2361 | 2.2361 | 3.5062 | 3.5062 |
| (0.49, 0.342, −0.211) | 2.2352 | 2.2353 | 3.5055 | 3.5054 |
| (−0.485, 0.301, −0.226) | 2.2403 | 2.2401 | 3.5067 | 3.5067 |
| (0.403, 0.274, −0.148) | 2.2450 | 2.2452 | 3.5093 | 3.5093 |
| (−0.481, −0.488, −0.007) | 2.2312 | 2.2312 | 3.5026 | 3.5026 |
| (0.49, −0.491, 0.039) | 2.2309 | 2.2309 | 3.5026 | 3.5025 |
| (−0.485, 0.468, 0.024) | 2.2312 | 2.2311 | 3.5027 | 3.5027 |
| (0.403, 0.441, 0.102) | 2.2377 | 2.2377 | 3.5067 | 3.5067 |
| (−0.481, −0.488, 0.243) | 2.2299 | 2.2299 | 3.5044 | 3.5045 |
| (0.49, −0.491, 0.289) | 2.2290 | 2.2292 | 3.5050 | 3.5051 |
| (−0.485, 0.468, 0.274) | 2.2297 | 2.2294 | 3.5050 | 3.5050 |
| (0.403, 0.441, 0.352) | 2.2353 | 2.2354 | 3.5097 | 3.5097 |

Over all the bands, weighted by how near each level is to its edge, the root mean square miss is 0.4 meV. The series doesn't overshoot the calculated edges.

### Valleys and band edges

A valley is a minimum of a band's distance from the gap. Minima with a barrier of under 15 meV between them count as one valley, which is placed at a point of symmetry if it holds one, and its depth is that of its lowest point. These lie within 0.3 eV of their edge. Copies are those that symmetry makes, less any that are joined in that way, and more copies or bands hold more carriers at the same energy. Each band here holds one electron to a cell, since the two spins are counted apart.

| Carriers | k | Depth (eV) | Copies | Bands |
| --- | --- | --- | --- | --- |
| holes | (0, 0, 0) | 0.000 | 1 | 1 |
| holes | (0, 0, 0) | 0.058 | 1 | 1 |
| holes | (0, 0, 0) | 0.084 | 1 | 1 |
| holes | (0, 0, 0) | 0.167 | 1 | 1 |
| holes | (0, 0, 0.5) | 0.189 | 1 | 1 |
| holes | (0, 0, 0.5) | 0.248 | 1 | 1 |
| electrons | (0.5, 0.5, 0) | 0.000 | 1 | 1 |
| electrons | (0.5, 0.5, 0.5) | 0.130 | 1 | 1 |
| electrons | (0.5, 0.5, 0) | 0.152 | 1 | 1 |
| electrons | (0.5, 0.5, 0.5) | 0.177 | 1 | 1 |

The highest valence band is 0.10 eV wide among the calculated points, and the lowest conduction band 0.05 eV.

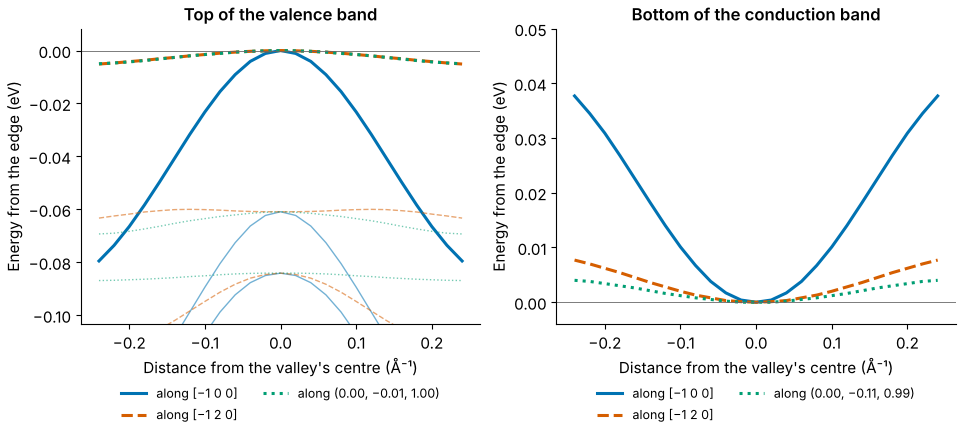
The interpolated bands of Mn2Zn3Cu2Ni2Cl18 (S1409) near each edge, in r²SCAN+U, along the three principal axes of that side's conductivity. Thick lines are the band at the edge, and thin ones any of the next three that come into view. The two panels have their own scales.

The band at the holes' edge, in eV from that edge, through k = (0, 0, 0):

| Distance (Å⁻¹) | Along [−1 0 0] | Along [−1 2 0] | Along (0.00, −0.01, 1.00) |
| --- | --- | --- | --- |
| −0.24 | −0.0795 | −0.0051 | −0.0050 |
| −0.22 | −0.0736 | −0.0047 | −0.0047 |
| −0.20 | −0.0665 | −0.0042 | −0.0043 |
| −0.18 | −0.0584 | −0.0037 | −0.0038 |
| −0.16 | −0.0497 | −0.0031 | −0.0032 |
| −0.14 | −0.0407 | −0.0026 | −0.0026 |
| −0.12 | −0.0317 | −0.0020 | −0.0020 |
| −0.10 | −0.0232 | −0.0015 | −0.0015 |
| −0.08 | −0.0155 | −0.0010 | −0.0011 |
| −0.06 | −0.0091 | −0.0006 | −0.0006 |
| −0.04 | −0.0041 | −0.0003 | −0.0003 |
| −0.02 | −0.0011 | −0.0001 | −0.0001 |
| 0.00 | 0.0000 | 0.0000 | 0.0000 |
| 0.02 | −0.0011 | −0.0001 | −0.0001 |
| 0.04 | −0.0041 | −0.0003 | −0.0003 |
| 0.06 | −0.0091 | −0.0006 | −0.0006 |
| 0.08 | −0.0155 | −0.0010 | −0.0011 |
| 0.10 | −0.0232 | −0.0015 | −0.0015 |
| 0.12 | −0.0317 | −0.0020 | −0.0020 |
| 0.14 | −0.0407 | −0.0026 | −0.0026 |
| 0.16 | −0.0497 | −0.0031 | −0.0032 |
| 0.18 | −0.0584 | −0.0037 | −0.0038 |
| 0.20 | −0.0665 | −0.0042 | −0.0043 |
| 0.22 | −0.0736 | −0.0047 | −0.0047 |
| 0.24 | −0.0795 | −0.0051 | −0.0050 |

Its rise is its mean move away from the gap at ±0.04 Å⁻¹, and a parabola has m/mₑ = 3.81 eV Å² × k² over that rise. These masses are the fitted series' at this one point, and the next section's average over all the warm carriers. A rise that is smaller than the fit's miss of 0.4 meV gives only a rough one.

| Along | Rise (meV) | Mass (mₑ) |
| --- | --- | --- |
| [−1 0 0] | 4.10 | 1.5 |
| [−1 2 0] | 0.30 | 20 |
| (0.00, −0.01, 1.00) | 0.30 | 20 |

The band at the electrons' edge, in eV from that edge, through k = (0.5, 0.5, 0):

| Distance (Å⁻¹) | Along [−1 0 0] | Along [−1 2 0] | Along (0.00, −0.11, 0.99) |
| --- | --- | --- | --- |
| −0.24 | 0.0377 | 0.0077 | 0.0040 |
| −0.22 | 0.0345 | 0.0070 | 0.0038 |
| −0.20 | 0.0309 | 0.0062 | 0.0034 |
| −0.18 | 0.0268 | 0.0054 | 0.0030 |
| −0.16 | 0.0225 | 0.0045 | 0.0026 |
| −0.14 | 0.0182 | 0.0036 | 0.0021 |
| −0.12 | 0.0140 | 0.0028 | 0.0016 |
| −0.10 | 0.0101 | 0.0020 | 0.0012 |
| −0.08 | 0.0067 | 0.0013 | 0.0008 |
| −0.06 | 0.0038 | 0.0008 | 0.0005 |
| −0.04 | 0.0017 | 0.0003 | 0.0002 |
| −0.02 | 0.0004 | 0.0001 | 0.0000 |
| 0.00 | 0.0000 | 0.0000 | 0.0000 |
| 0.02 | 0.0004 | 0.0001 | 0.0000 |
| 0.04 | 0.0017 | 0.0003 | 0.0002 |
| 0.06 | 0.0038 | 0.0008 | 0.0005 |
| 0.08 | 0.0067 | 0.0013 | 0.0008 |
| 0.10 | 0.0101 | 0.0020 | 0.0012 |
| 0.12 | 0.0140 | 0.0028 | 0.0016 |
| 0.14 | 0.0182 | 0.0036 | 0.0021 |
| 0.16 | 0.0225 | 0.0045 | 0.0026 |
| 0.18 | 0.0268 | 0.0054 | 0.0030 |
| 0.20 | 0.0309 | 0.0062 | 0.0034 |
| 0.22 | 0.0345 | 0.0070 | 0.0038 |
| 0.24 | 0.0377 | 0.0077 | 0.0040 |

Its rises and masses are found in the same way. A rise that is smaller than the fit's miss gives only a rough mass.

| Along | Rise (meV) | Mass (mₑ) |
| --- | --- | --- |
| [−1 0 0] | 1.70 | 3.6 |
| [−1 2 0] | 0.30 | 20 |
| (0.00, −0.11, 0.99) | 0.20 | flat |

### Effective masses

The mass that counts for conduction averages over every valley and band that the carriers occupy. With one time τ between collisions, σ = ne²τ/m, so the calculated σ/τ and n give the tensor 1/m without any knowledge of τ.

For holes at 300 K, BoltzTraP2 returned these densities and conductivities, with σ/τ in 10¹⁶ S/(m s):

| Fermi level into the band (eV) | Holes per cm³ | xx | xy | xz | yy | yz | zz |
| --- | --- | --- | --- | --- | --- | --- | --- |
| −0.260 | 1.24×10¹⁶ | 0.0135 | 0.0001 | 0.0000 | 0.0005 | 0.0000 | 0.0001 |
| −0.240 | 2.69×10¹⁶ | 0.0293 | 0.0002 | 0.0000 | 0.0010 | 0.0000 | 0.0001 |
| −0.220 | 5.84×10¹⁶ | 0.0634 | 0.0005 | 0.0001 | 0.0022 | 0.0000 | 0.0003 |
| −0.200 | 1.27×10¹⁷ | 0.1375 | 0.0010 | 0.0002 | 0.0048 | 0.0001 | 0.0006 |
| −0.180 | 2.74×10¹⁷ | 0.2979 | 0.0022 | 0.0004 | 0.0104 | 0.0001 | 0.0012 |
| −0.160 | 5.94×10¹⁷ | 0.6453 | 0.0047 | 0.0008 | 0.0225 | 0.0003 | 0.0026 |
| −0.140 | 1.29×10¹⁸ | 1.3965 | 0.0102 | 0.0016 | 0.0487 | 0.0006 | 0.0057 |
| −0.120 | 2.78×10¹⁸ | 3.0164 | 0.0219 | 0.0036 | 0.1053 | 0.0013 | 0.0123 |
| −0.100 | 6.00×10¹⁸ | 6.4890 | 0.0470 | 0.0076 | 0.2274 | 0.0028 | 0.0265 |
| −0.080 | 1.28×10¹⁹ | 13.8390 | 0.0993 | 0.0162 | 0.4887 | 0.0055 | 0.0563 |
| −0.060 | 2.71×10¹⁹ | 28.9890 | 0.2041 | 0.0336 | 1.0402 | 0.0101 | 0.1171 |
| −0.040 | 5.59×10¹⁹ | 58.6041 | 0.3979 | 0.0667 | 2.1736 | 0.0147 | 0.2345 |

Between those rows, the 1.0×10¹⁷ holes per cm³ of a net doping of 10¹⁷ have this σ/τ, in the same unit:

```
    0.108597     0.000792     0.000128
    0.000792     0.003777     0.000048
    0.000128     0.000048     0.000444
```

Dividing by ne²/mₑ = 0.2818, also in that unit, gives 1/m in 1/mₑ:

```
    0.38538     0.00281     0.00045
    0.00281     0.01340     0.00017
    0.00045     0.00017     0.00158
```

Its principal masses are 2.6 along [1 0 0], over 30 along [−1 2 0] and over 30 along (0.00, −0.01, 1.00). The conductivity mass of grains side by side is their harmonic mean, 7.49 mₑ. The Fermi level lies 0.206 eV from the edge, inside the gap, where one parabolic band of free electrons would hold 8.65×10¹⁵ per cm³. The density-of-states mass is therefore (1.00×10¹⁷/8.65×10¹⁵)^(2/3) = 5.11 mₑ.

With four different tenths of the k-points left out of the fit, though never the two at the edges, the conductivity mass is 7.517, 7.499, 7.519 and 7.500. Its largest change, 0.026 mₑ, is taken as the error from the sampling.

For electrons at 300 K, BoltzTraP2 returned these densities and conductivities, with σ/τ in 10¹⁶ S/(m s):

| Fermi level into the band (eV) | Electrons per cm³ | xx | xy | xz | yy | yz | zz |
| --- | --- | --- | --- | --- | --- | --- | --- |
| −0.272 | 1.04×10¹⁶ | 0.0029 | 0.0000 | 0.0000 | 0.0001 | 0.0000 | 0.0000 |
| −0.252 | 2.25×10¹⁶ | 0.0062 | 0.0000 | 0.0000 | 0.0002 | 0.0000 | 0.0001 |
| −0.232 | 4.87×10¹⁶ | 0.0135 | 0.0001 | 0.0000 | 0.0003 | 0.0000 | 0.0001 |
| −0.212 | 1.05×10¹⁷ | 0.0293 | 0.0002 | 0.0000 | 0.0007 | 0.0001 | 0.0003 |
| −0.192 | 2.29×10¹⁷ | 0.0634 | 0.0005 | −0.0001 | 0.0016 | 0.0001 | 0.0005 |
| −0.172 | 4.95×10¹⁷ | 0.1374 | 0.0010 | −0.0001 | 0.0034 | 0.0002 | 0.0012 |
| −0.152 | 1.07×10¹⁸ | 0.2973 | 0.0021 | −0.0003 | 0.0074 | 0.0005 | 0.0026 |
| −0.132 | 2.32×10¹⁸ | 0.6426 | 0.0046 | −0.0006 | 0.0159 | 0.0012 | 0.0055 |
| −0.112 | 5.01×10¹⁸ | 1.3838 | 0.0099 | −0.0014 | 0.0342 | 0.0025 | 0.0119 |
| −0.092 | 1.08×10¹⁹ | 2.9581 | 0.0212 | −0.0029 | 0.0729 | 0.0053 | 0.0255 |
| −0.072 | 2.30×10¹⁹ | 6.2238 | 0.0444 | −0.0059 | 0.1519 | 0.0113 | 0.0535 |
| −0.052 | 4.80×10¹⁹ | 12.6731 | 0.0895 | −0.0116 | 0.3036 | 0.0229 | 0.1084 |
| −0.032 | 9.67×10¹⁹ | 24.1949 | 0.1676 | −0.0205 | 0.5594 | 0.0440 | 0.2059 |

Between those rows, the 1.0×10¹⁷ electrons per cm³ of a net doping of 10¹⁷ have this σ/τ, in the same unit:

```
    0.027739     0.000200    -0.000027
    0.000200     0.000689     0.000050
   -0.000027     0.000050     0.000239
```

Dividing by ne²/mₑ = 0.2818, also in that unit, gives 1/m in 1/mₑ:

```
    0.09844     0.00071    -0.00010
    0.00071     0.00244     0.00018
   -0.00010     0.00018     0.00085
```

Its principal masses are 10 along [1 0 0], over 30 along [−1 2 0] and over 30 along (0.00, −0.11, 0.99). The conductivity mass of grains side by side is their harmonic mean, 29.5 mₑ. The Fermi level lies 0.214 eV from the edge, inside the gap, where one parabolic band of free electrons would hold 6.47×10¹⁵ per cm³. The density-of-states mass is therefore (1.00×10¹⁷/6.47×10¹⁵)^(2/3) = 6.20 mₑ.

With four different tenths of the k-points left out of the fit, though never the two at the edges, the conductivity mass is 29.51, 29.53, 29.51 and 29.50. Its largest change, 0.042 mₑ, is taken as the error from the sampling. BoltzTraP2's four fits and sums, for both carriers, took 23 s on 4 CPUs (Intel Xeon).

Hotter carriers reach further from the edge, where a band is no longer a parabola and other valleys begin:

| Carriers | T (K) | Lightest | Middle | Heaviest | Conductivity mass | Density-of-states mass |
| --- | --- | --- | --- | --- | --- | --- |
| holes | 300 | 2.59 | over 30 | over 30 | 7.49 | 5.11 |
| holes | 600 | 4.34 | over 30 | over 30 | 12.1 | 4.30 |
| holes | 900 | 6.50 | over 30 | over 30 | 17.3 | 3.94 |
| electrons | 300 | 10.2 | over 30 | over 30 | 29.5 | 6.20 |
| electrons | 600 | 19.9 | over 30 | over 30 | over 30 | 4.41 |
| electrons | 900 | over 30 | over 30 | over 30 | over 30 | 3.71 |

### The undoped crystal

A band holds carriers as N = 2(m kT/2πħ²)^(3/2) levels at its edge would, with m the density-of-states mass above. Heat then excites nᵢ = √(N_c N_v) exp(−E_g/2kT) of each kind. The gap is 1.172 eV, as these bands have it, and is kept at its value for atoms at rest.

| T (K) | N_c (per cm³) | N_v (per cm³) | E_g/2kT | nᵢ (per cm³) | Fermi level above the valence top (eV) |
| --- | --- | --- | --- | --- | --- |
| 300 | 3.88×10²⁰ | 2.90×10²⁰ | 22.67 | 4.78×10¹⁰ | 0.582 |
| 600 | 6.58×10²⁰ | 6.34×10²⁰ | 11.34 | 7.71×10¹⁵ | 0.585 |
| 900 | 9.32×10²⁰ | 1.02×10²¹ | 7.56 | 5.09×10¹⁷ | 0.590 |

### Limits

A mass's error bar is its largest change when a tenth of the k-points is left out of the fit. That covers the sampling alone, and not the functional or the model. Any open shell's filling is the one in which the run settled, and wasn't compared with others. No Boltzmann mobility is given. Moments that heat has disordered would scatter the carriers and change their bands, which this calculation leaves out. Whether the crystal can be doped is a question for its defects.

## Thermoelectric transport in Mn2Zn3Cu2Ni2Cl18 (S1409)

The bands are VASP's, in r²SCAN, with a Hubbard U where the polymorph has one.

The values are those of state S1409, which stands for the polymorph. The bands, and any rates of scattering, are those of the calculation of the carriers.

### From the bands alone

The Seebeck coefficient S is the mean entropy that a carrier takes with it, over its charge. It depends on how the time between collisions changes with energy, and not on its size, so with few carriers, all of one kind, the bands nearly settle it. Rigid bands are filled to each doping. Two simple models show how much it hangs on the scattering: one time for all carriers, and a rate in proportion to the density of states, as sound waves give. σ/τ is the conductivity for each second of that one time. A mean S is tr(σS)/tr σ, in which each direction counts by its conductivity, so off-diagonal terms can put it outside the three entries shown. The second model's rate can turn the sign of S, which is that model's doing and no prediction. Where heat excites about as many carriers as the doping gives, electrons and holes cancel in S, which then hangs on the gap and on the ratio of their times.

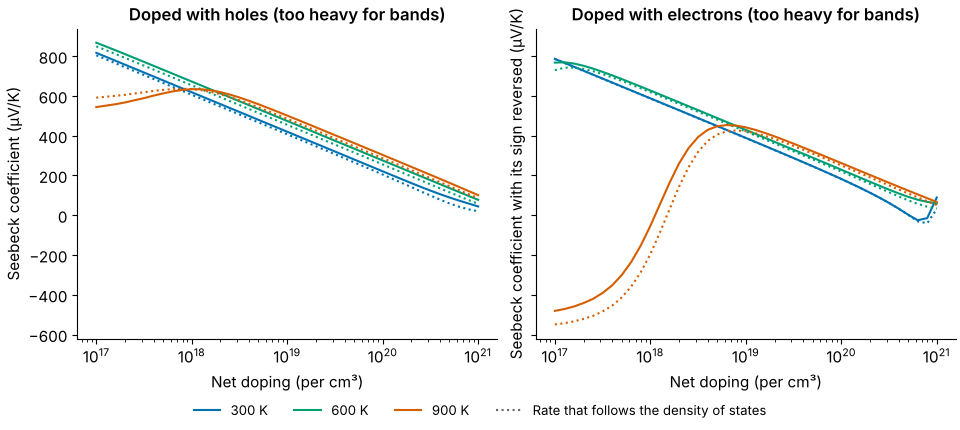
The Seebeck coefficient of Mn2Zn3Cu2Ni2Cl18 (S1409) from its bands alone, for grains side by side. Solid lines give every carrier the same time between collisions, and dotted ones a rate of scattering in proportion to the density of states. Where the carriers are too heavy for bands, the values are only formal.

With holes, which are too heavy for band transport, so that these are formal values, BoltzTraP2's sums give the following, with S in μV/K:

| T (K) | Net doping per cm³ | Fermi level into the band (eV) | S xx | S yy | S zz | Mean S | Mean S in the second model | σ/τ (S/(m s)) |
| --- | --- | --- | --- | --- | --- | --- | --- | --- |
| 300 | 10¹⁷ | −0.206 | +814 | +903 | +818 | +817 | +804 | 3.76×10¹⁴ |
| 300 | 3×10¹⁷ | −0.178 | +719 | +809 | +724 | +722 | +710 | 1.13×10¹⁵ |
| 300 | 10¹⁸ | −0.147 | +616 | +705 | +620 | +619 | +606 | 3.76×10¹⁵ |
| 300 | 3×10¹⁸ | −0.118 | +521 | +610 | +526 | +524 | +511 | 1.13×10¹⁶ |
| 300 | 10¹⁹ | −0.087 | +417 | +507 | +423 | +420 | +407 | 3.74×10¹⁶ |
| 300 | 3×10¹⁹ | −0.057 | +322 | +412 | +330 | +325 | +311 | 1.11×10¹⁷ |
| 300 | 10²⁰ | −0.023 | +218 | +307 | +233 | +221 | +205 | 3.54×10¹⁷ |
| 300 | 3×10²⁰ | +0.015 | +124 | +208 | +154 | +128 | +104 | 9.28×10¹⁷ |
| 300 | 10²¹ | +0.079 | +39 | +98 | +56 | +44 | +20 | 2.02×10¹⁸ |
| 600 | 10¹⁷ | −0.452 | +861 | +963 | +888 | +868 | +850 | 2.35×10¹⁴ |
| 600 | 3×10¹⁷ | −0.396 | +769 | +869 | +799 | +776 | +757 | 7.01×10¹⁴ |
| 600 | 10¹⁸ | −0.334 | +665 | +766 | +696 | +672 | +653 | 2.33×10¹⁵ |
| 600 | 3×10¹⁸ | −0.277 | +571 | +671 | +602 | +578 | +559 | 7.00×10¹⁵ |
| 600 | 10¹⁹ | −0.214 | +467 | +567 | +498 | +474 | +455 | 2.32×10¹⁶ |
| 600 | 3×10¹⁹ | −0.157 | +372 | +473 | +404 | +379 | +360 | 6.91×10¹⁶ |
| 600 | 10²⁰ | −0.092 | +268 | +369 | +301 | +275 | +256 | 2.23×10¹⁷ |
| 600 | 3×10²⁰ | −0.027 | +172 | +274 | +208 | +181 | +160 | 6.13×10¹⁷ |
| 600 | 10²¹ | +0.062 | +64 | +173 | +111 | +77 | +58 | 1.51×10¹⁸ |
| 900 | 10¹⁷ | −0.582 | +521 | +772 | +383 | +544 | +591 | 1.06×10¹⁵ |
| 900 | 3×10¹⁷ | −0.567 | +566 | +777 | +469 | +587 | +617 | 1.23×10¹⁵ |
| 900 | 10¹⁸ | −0.522 | +620 | +760 | +607 | +634 | +634 | 2.04×10¹⁵ |
| 900 | 3×10¹⁸ | −0.450 | +584 | +692 | +617 | +596 | +582 | 5.03×10¹⁵ |
| 900 | 10¹⁹ | −0.358 | +490 | +593 | +531 | +501 | +485 | 1.62×10¹⁶ |
| 900 | 3×10¹⁹ | −0.272 | +396 | +498 | +438 | +407 | +391 | 4.83×10¹⁶ |
| 900 | 10²⁰ | −0.177 | +292 | +394 | +335 | +303 | +287 | 1.57×10¹⁷ |
| 900 | 3×10²⁰ | −0.085 | +195 | +299 | +241 | +208 | +191 | 4.40×10¹⁷ |
| 900 | 10²¹ | +0.033 | +84 | +192 | +139 | +101 | +86 | 1.15×10¹⁸ |

With four different tenths of the k-points left out of the fit, the mean S at 300 K and 10¹⁹ holes per cm³ is +420.0, +420.1, +420.2 and +420.0.

With electrons, which are too heavy for band transport, so that these are formal values, BoltzTraP2's sums give the following, with S in μV/K:

| T (K) | Net doping per cm³ | Fermi level into the band (eV) | S xx | S yy | S zz | Mean S | Mean S in the second model | σ/τ (S/(m s)) |
| --- | --- | --- | --- | --- | --- | --- | --- | --- |
| 300 | 10¹⁷ | −0.214 | −787 | −767 | −791 | −787 | −786 | 9.56×10¹³ |
| 300 | 3×10¹⁷ | −0.185 | −692 | −672 | −696 | −692 | −691 | 2.87×10¹⁴ |
| 300 | 10¹⁸ | −0.154 | −589 | −568 | −592 | −588 | −587 | 9.55×10¹⁴ |
| 300 | 3×10¹⁸ | −0.126 | −494 | −473 | −498 | −493 | −492 | 2.86×10¹⁵ |
| 300 | 10¹⁹ | −0.094 | −389 | −369 | −394 | −389 | −388 | 9.46×10¹⁵ |
| 300 | 3×10¹⁹ | −0.065 | −293 | −273 | −298 | −293 | −292 | 2.78×10¹⁶ |
| 300 | 10²⁰ | −0.031 | −183 | −166 | −192 | −183 | −182 | 8.57×10¹⁶ |
| 300 | 3×10²⁰ | +0.006 | −68 | −62 | −90 | −68 | −68 | 1.95×10¹⁷ |
| 300 | 10²¹ | +0.099 | −85 | −168 | −119 | −89 | −31 | 1.72×10¹⁷ |
| 600 | 10¹⁷ | −0.454 | −769 | −710 | −825 | −768 | −730 | 5.05×10¹³ |
| 600 | 3×10¹⁷ | −0.398 | −724 | −745 | −755 | −725 | −713 | 1.47×10¹⁴ |
| 600 | 10¹⁸ | −0.335 | −626 | −656 | −655 | −627 | −619 | 4.88×10¹⁴ |
| 600 | 3×10¹⁸ | −0.279 | −532 | −562 | −560 | −533 | −525 | 1.46×10¹⁵ |
| 600 | 10¹⁹ | −0.216 | −428 | −458 | −456 | −429 | −421 | 4.84×10¹⁵ |
| 600 | 3×10¹⁹ | −0.158 | −333 | −365 | −362 | −334 | −326 | 1.43×10¹⁶ |
| 600 | 10²⁰ | −0.093 | −228 | −264 | −259 | −229 | −220 | 4.48×10¹⁶ |
| 600 | 3×10²⁰ | −0.026 | −132 | −183 | −169 | −133 | −120 | 1.12×10¹⁷ |
| 600 | 10²¹ | +0.077 | −57 | −121 | −85 | −60 | −34 | 2.16×10¹⁷ |
| 900 | 10¹⁷ | −0.575 | +454 | +758 | +275 | +481 | +549 | 9.31×10¹⁴ |
| 900 | 3×10¹⁷ | −0.560 | +369 | +732 | +153 | +399 | +490 | 8.38×10¹⁴ |
| 900 | 10¹⁸ | −0.515 | +22 | +546 | −217 | +54 | +195 | 7.36×10¹⁴ |
| 900 | 3×10¹⁸ | −0.443 | −395 | −62 | −493 | −383 | −304 | 1.12×10¹⁵ |
| 900 | 10¹⁹ | −0.351 | −442 | −427 | −476 | −442 | −423 | 3.23×10¹⁵ |
| 900 | 3×10¹⁹ | −0.265 | −363 | −398 | −390 | −364 | −353 | 9.44×10¹⁵ |
| 900 | 10²⁰ | −0.168 | −261 | −303 | −287 | −262 | −251 | 3.01×10¹⁶ |
| 900 | 3×10²⁰ | −0.073 | −166 | −212 | −192 | −168 | −155 | 7.97×10¹⁶ |
| 900 | 10²¹ | +0.056 | −64 | −108 | −82 | −66 | −51 | 1.81×10¹⁷ |

With four different tenths of the k-points left out of the fit, the mean S at 300 K and 10¹⁹ electrons per cm³ is −388.9, −388.9, −388.9 and −388.9.

### Limits

The error bar on a Seebeck coefficient from the bands alone is its largest change when a tenth of the k-points is left out of the fit. That covers the sampling alone, and not the functional or the model. U − J is 1.7 eV on Mn d, as fixed by matching half of HSE06's gap in this compound; 2.3 eV on Ni d, as fixed by matching HSE06's moment in this compound; 3.3 eV on Cu d, as fixed by matching HSE06's moment in this compound. The moments were started parallel, which needn't be the lowest order, and the cell ended with 32.0 μB. That state is kept at every temperature. That parts the two spins' edges by 650 meV for holes and over 1.2 eV for electrons. Once heat disorders the moments both spins would count alike, which can double a band's effective density of states and add up to (k/e) ln 2 to the size of its Seebeck coefficient. Any open shell's filling is the one in which the run settled, and wasn't compared with others. No power factor is given. Moments that heat has disordered would scatter the carriers and change their bands, which this calculation leaves out. The holes are so heavy that they may hop, and the Seebeck coefficient of a band then doesn't apply. The electrons are so heavy that they may hop, and the Seebeck coefficient of a band then doesn't apply. The bands are taken as rigid, and as they are at 0 K. Whether the crystal can be doped so far, or survives these temperatures, isn't decided here.
